# Simulated properties of Sr3Sn2Mo7O28, polymorph S37

The nominal charges in Sr3Sn2Mo7O28 are Sr +2, Sn +4, Mo +6 and O -2. A structure search gave the polymorphs and their orderings their names. “The learned potential” is the interatomic potential of that search. Our DFT code, like VASP, is a plane-wave DFT code. These logs supplement a report on the compound, whose other calculations supply the inputs that aren't derived here.

S37, an ordered state, as relaxed in r²SCAN+rVV10 with no U, in fractional coordinates:
P1; a 6.861, b 6.925, c 14.428, α 86.2, β 79.6, γ 80.0
Sr 0.829 0.765 0.099
Sr 0.488 0.067 0.911
Sr 0.654 0.984 0.519
Sn 0.064 0.438 0.743
Sn 0.251 0.393 0.274
Mo 0.968 0.443 0.509
Mo 0.396 0.574 0.023
Mo 0.968 0.957 0.706
Mo 0.506 0.610 0.745
Mo 0.366 0.869 0.312
Mo 0.925 0.255 0.993
Mo 0.804 0.235 0.265
O 0.107 0.476 0.600
O 0.843 0.663 0.470
O 0.355 0.453 0.138
O 0.523 0.404 0.938
O 0.848 0.096 0.365
O 0.156 0.663 0.001
O 0.163 0.162 0.018
O 0.521 0.778 0.027
O 0.803 0.054 0.979
O 0.152 0.333 0.413
O 0.062 0.728 0.764
O 0.360 0.409 0.754
O 0.788 0.425 0.076
O 0.112 0.143 0.723
O 0.602 0.782 0.252
O 0.272 0.097 0.254
O 0.396 0.911 0.425
O 0.485 0.756 0.643
O 0.977 0.916 0.589
O 0.976 0.385 0.881
O 0.716 0.030 0.753
O 0.964 0.424 0.246
O 0.544 0.344 0.293
O 0.855 0.073 0.173
O 0.213 0.682 0.307
O 0.788 0.295 0.549
O 0.764 0.499 0.735
O 0.436 0.765 0.838
Sr has 6 O at 2.44–2.57 Å; Sn has 6 O at 2.00–2.06 Å; Mo has 4 O at 1.72–1.83 Å.
By those neighbours, the Sr polyhedra share edges with one another and form isolated groups; no two Sn share an anion; no two Mo share an anion. All the bonds between cations and anions together form a three-dimensional network.

A calculation below may use another cell or other axes, or relax the structure again.

## Charges and bonding of Sr3Sn2Mo7O28 in polymorph S37

It is one ordered structure, in space group P1.

Bader's analysis divides space at the surfaces across which the electron density has no gradient, so that each nucleus has a basin. The basins were found in the density of all electrons, rebuilt from the projector-augmented waves, with the weights of Yu and Trinkle in critic2. The smooth valence density was then added up in them, since a grid can't resolve the cusps at the nuclei.

The cell has 40 atoms, and these vectors in Å, which fix the axes x, y and z and all fractional coordinates: a₁ = (6.8613, 0.0327, -0.0231); a₂ = (1.1748, 6.8241, 0.0307); a₃ = (2.6390, 0.4598, 14.1770). The density is that of r²SCAN+rVV10 in VASP at 600 eV, on a 3×3×2 mesh of k-points, and is tabulated on a grid of 100×100×216 points.

```
       N       E                     dE             d eps       ncg     rms          rms(c)
DAV:   1    -0.547986471073E+03   -0.54799E+03   -0.82121E+00  7616   0.234E+01    0.164E+01
DAV:   2    -0.547973491158E+03    0.12980E-01   -0.58346E-01  7672   0.666E+00    0.883E+00
DAV:   3    -0.547967997845E+03    0.54933E-02   -0.17238E-01  7632   0.479E+00    0.829E-01
DAV:   4    -0.547961833086E+03    0.61648E-02   -0.41007E-02  7616   0.162E+00    0.709E-01
DAV:   5    -0.547962286981E+03   -0.45389E-03   -0.56015E-03  7680   0.449E-01    0.598E-01
DAV:   6    -0.547962282405E+03    0.45757E-05   -0.11651E-03  7560   0.339E-01    0.336E-01
DAV:   7    -0.547962021716E+03    0.26069E-03   -0.12837E-03  7416   0.402E-01    0.113E-01
DAV:   8    -0.547962025402E+03   -0.36865E-05   -0.23224E-04  6456   0.846E-02    0.632E-02
DAV:   9    -0.547962019020E+03    0.63823E-05   -0.18805E-05  3248   0.406E-02
   1 F= -.54796202E+03 E0= -.54796202E+03  d E =-.546951E-30
```

This is critic2's table, with the atoms in order of atomic number. Volumes are in bohr³, each of 0.14818 Å³. The last column has the valence electrons in each basin, and the columns cp, ncp and mult, which label the sites, aren't used. Nor are Pop and Lap, the sums of the whole density and its Laplacian, which the cusps spoil.

```
* Integrated atomic properties
# Integrable properties 1 to 4
# Id   cp   ncp   Name  Z   mult     Volume            Pop             Lap          electrons
  1    1    1      O    8   --   1.35311141E+02  9.06300972E+00  7.72697524E-01  7.10300574E+00
  2    2    2      O    8   --   1.32989223E+02  8.91979226E+00  1.70246445E-01  6.95585107E+00
  3    3    3      O    8   --   1.14908471E+02  9.08717606E+00  3.63530113E-01  7.12091989E+00
  4    4    4      O    8   --   1.06305660E+02  9.01314578E+00 -3.76465106E-01  7.05800964E+00
  5    5    5      O    8   --   1.22507722E+02  8.93637816E+00  1.43695294E-01  6.95896544E+00
  6    6    6      O    8   --   1.25047909E+02  8.96843957E+00 -1.70292035E-01  6.99650017E+00
  7    7    7      O    8   --   1.27598849E+02  9.01684654E+00  1.12270151E-01  6.99571956E+00
  8    8    8      O    8   --   1.24536733E+02  9.17569920E+00 -2.35345299E-01  7.09896463E+00
  9    9    9      O    8   --   1.24903451E+02  9.04847976E+00 -1.73395048E-01  7.09805896E+00
  10   10   10     O    8   --   1.21187036E+02  9.07006304E+00  3.36120127E-02  7.09492564E+00
  11   11   11     O    8   --   1.13196623E+02  9.19448784E+00 -1.50251222E+00  7.11053011E+00
  12   12   12     O    8   --   1.20679978E+02  9.33151431E+00  2.67950857E-01  7.12398222E+00
  13   13   13     O    8   --   1.02498853E+02  9.02116049E+00 -7.21978614E-02  7.06179111E+00
  14   14   14     O    8   --   1.29872895E+02  9.12157969E+00 -6.73545092E-01  7.12200637E+00
  15   15   15     O    8   --   1.24603229E+02  8.94815719E+00 -1.48340712E-01  6.96072580E+00
  16   16   16     O    8   --   1.18294620E+02  9.13640304E+00 -1.27434330E+00  7.10907878E+00
  17   17   17     O    8   --   1.51218652E+02  8.99241277E+00  1.65756941E-01  6.97773876E+00
  18   18   18     O    8   --   1.36936260E+02  8.94266554E+00  4.81116187E-02  6.97893441E+00
  19   19   19     O    8   --   1.22639409E+02  8.90932781E+00 -2.33858121E-01  6.93633876E+00
  20   20   20     O    8   --   1.13916896E+02  9.07014084E+00  1.46974620E-02  7.11783986E+00
  21   21   21     O    8   --   1.25585583E+02  8.97330956E+00 -4.45949415E-01  6.99399717E+00
  22   22   22     O    8   --   1.12951127E+02  9.07640966E+00 -4.30334149E-01  7.11824469E+00
  23   23   23     O    8   --   1.23712989E+02  9.06469860E+00  4.50861953E-01  7.10827849E+00
  24   24   24     O    8   --   1.17679307E+02  8.94740448E+00  2.64304910E-02  6.99527042E+00
  25   25   25     O    8   --   1.28068116E+02  9.09827711E+00  3.32730337E-01  7.11185876E+00
  26   26   26     O    8   --   1.38329919E+02  8.94613121E+00  2.20659311E-01  6.98960404E+00
  27   27   27     O    8   --   1.05152769E+02  9.10013899E+00 -3.46114910E-01  7.10862179E+00
  28   28   28     O    8   --   1.13287425E+02  8.94726799E+00 -1.44446430E-03  6.98389428E+00
  29   29   29     Sr   38  --   1.22697287E+02  3.47710947E+01  3.18330349E-01  8.30020241E+00
  30   30   30     Sr   38  --   1.24026918E+02  3.47941066E+01  2.52452028E-01  8.29696459E+00
  31   31   31     Sr   38  --   1.38738431E+02  3.46967756E+01  2.98434103E-01  8.27331582E+00
  32   32   32     Mo   42  --   7.86139425E+01  3.96955345E+01 -9.91537711E-01  1.13026829E+01
  33   33   33     Mo   42  --   7.21403580E+01  3.77926660E+01  1.67568175E-01  1.12889343E+01
  34   34   34     Mo   42  --   7.69797144E+01  3.76798546E+01  4.22315971E-02  1.13174005E+01
  35   35   35     Mo   42  --   7.26853351E+01  3.80793963E+01 -1.04567496E-01  1.12835937E+01
  36   36   36     Mo   42  --   8.03866783E+01  3.77376779E+01 -1.99367901E-01  1.13041030E+01
  37   37   37     Mo   42  --   7.17245113E+01  3.76071664E+01  9.96749562E-02  1.12932579E+01
  38   38   38     Mo   42  --   7.41144602E+01  3.76377564E+01 -2.88195799E-01  1.12894717E+01
  39   39   39     Sn   50  --   6.58006216E+01  4.54212035E+01  2.57901581E+00  1.13298307E+01
  40   40   40     Sn   50  --   6.60842240E+01  4.66353292E+01  7.86849111E-01  1.13305869E+01
------------------------------------------------------------------------------------------------
  Sum                            4.47791332E+03  7.15669079E+02 -2.84039459E-12  3.24000001E+02
```

critic2 took 9.9 s, reading the grids included, with 16 threads (Intel(R) Xeon(R) Processor @ 2.80GHz).

The basins hold 324.000 of the cell's 324 valence electrons, and fill 663.56 of its 663.56 Å³. An atom's charge is the valence count that the calculation gives it, less the electrons N in its basin. Its radius is that of a sphere of the basin's volume.

| Site | Atoms | Fractional position | Valence | N | Charge (e) | Volume (Å³) | Radius (Å) |
| --- | --- | --- | --- | --- | --- | --- | --- |
| Sr1 | 1 | 0.829 0.765 0.099 | 10 | 8.300 | +1.700 | 18.18 | 1.63 |
| Sr2 | 1 | 0.488 0.067 0.911 | 10 | 8.297 | +1.703 | 18.38 | 1.64 |
| Sr3 | 1 | 0.654 0.984 0.519 | 10 | 8.273 | +1.727 | 20.56 | 1.70 |
| Sn1 | 1 | 0.064 0.438 0.743 | 14 | 11.330 | +2.670 | 9.75 | 1.33 |
| Sn2 | 1 | 0.251 0.393 0.274 | 14 | 11.331 | +2.669 | 9.79 | 1.33 |
| Mo1 | 1 | 0.968 0.443 0.509 | 14 | 11.303 | +2.697 | 11.65 | 1.41 |
| Mo2 | 1 | 0.396 0.574 0.023 | 14 | 11.289 | +2.711 | 10.69 | 1.37 |
| Mo3 | 1 | 0.968 0.957 0.706 | 14 | 11.317 | +2.683 | 11.41 | 1.40 |
| Mo4 | 1 | 0.506 0.610 0.745 | 14 | 11.284 | +2.716 | 10.77 | 1.37 |
| Mo5 | 1 | 0.366 0.869 0.312 | 14 | 11.304 | +2.696 | 11.91 | 1.42 |
| Mo6 | 1 | 0.925 0.255 0.993 | 14 | 11.293 | +2.707 | 10.63 | 1.36 |
| Mo7 | 1 | 0.804 0.235 0.265 | 14 | 11.290 | +2.710 | 10.98 | 1.38 |
| O1 | 1 | 0.107 0.476 0.600 | 6 | 7.103 | -1.103 | 20.05 | 1.69 |
| O2 | 1 | 0.843 0.663 0.470 | 6 | 6.956 | -0.956 | 19.71 | 1.68 |
| O3 | 1 | 0.355 0.453 0.138 | 6 | 7.121 | -1.121 | 17.03 | 1.60 |
| O4 | 1 | 0.523 0.404 0.938 | 6 | 7.058 | -1.058 | 15.75 | 1.56 |
| O5 | 1 | 0.848 0.096 0.365 | 6 | 6.959 | -0.959 | 18.15 | 1.63 |
| O6 | 1 | 0.156 0.663 0.001 | 6 | 6.997 | -0.997 | 18.53 | 1.64 |
| O7 | 1 | 0.163 0.162 0.018 | 6 | 6.996 | -0.996 | 18.91 | 1.65 |
| O8 | 1 | 0.521 0.778 0.027 | 6 | 7.099 | -1.099 | 18.45 | 1.64 |
| O9 | 1 | 0.803 0.054 0.979 | 6 | 7.098 | -1.098 | 18.51 | 1.64 |
| O10 | 1 | 0.152 0.333 0.413 | 6 | 7.095 | -1.095 | 17.96 | 1.62 |
| O11 | 1 | 0.062 0.728 0.764 | 6 | 7.111 | -1.111 | 16.77 | 1.59 |
| O12 | 1 | 0.360 0.409 0.754 | 6 | 7.124 | -1.124 | 17.88 | 1.62 |
| O13 | 1 | 0.788 0.425 0.076 | 6 | 7.062 | -1.062 | 15.19 | 1.54 |
| O14 | 1 | 0.112 0.143 0.723 | 6 | 7.122 | -1.122 | 19.25 | 1.66 |
| O15 | 1 | 0.602 0.782 0.252 | 6 | 6.961 | -0.961 | 18.46 | 1.64 |
| O16 | 1 | 0.272 0.097 0.254 | 6 | 7.109 | -1.109 | 17.53 | 1.61 |
| O17 | 1 | 0.396 0.911 0.425 | 6 | 6.978 | -0.978 | 22.41 | 1.75 |
| O18 | 1 | 0.485 0.756 0.643 | 6 | 6.979 | -0.979 | 20.29 | 1.69 |
| O19 | 1 | 0.977 0.916 0.589 | 6 | 6.936 | -0.936 | 18.17 | 1.63 |
| O20 | 1 | 0.976 0.385 0.881 | 6 | 7.118 | -1.118 | 16.88 | 1.59 |
| O21 | 1 | 0.716 0.030 0.753 | 6 | 6.994 | -0.994 | 18.61 | 1.64 |
| O22 | 1 | 0.964 0.424 0.246 | 6 | 7.118 | -1.118 | 16.74 | 1.59 |
| O23 | 1 | 0.544 0.344 0.293 | 6 | 7.108 | -1.108 | 18.33 | 1.64 |
| O24 | 1 | 0.855 0.073 0.173 | 6 | 6.995 | -0.995 | 17.44 | 1.61 |
| O25 | 1 | 0.213 0.682 0.307 | 6 | 7.112 | -1.112 | 18.98 | 1.65 |
| O26 | 1 | 0.788 0.295 0.549 | 6 | 6.990 | -0.990 | 20.50 | 1.70 |
| O27 | 1 | 0.764 0.499 0.735 | 6 | 7.109 | -1.109 | 15.58 | 1.55 |
| O28 | 1 | 0.436 0.765 0.839 | 6 | 6.984 | -0.984 | 16.79 | 1.59 |

For an error bar the charges were found again in r²SCAN with lighter settings: 500 eV, a 2×2×1 mesh, a grid of 90×90×180 points and no rVV10.

```
* Integrated atomic properties
# Integrable properties 1 to 4
# Id   cp   ncp   Name  Z   mult     Volume            Pop             Lap          electrons
  1    1    1      O    8   --   1.35084183E+02  9.13227157E+00 -1.24883351E+00  7.09811562E+00
  2    2    2      O    8   --   1.32785534E+02  8.91364801E+00  2.05105116E-01  6.95248604E+00
  3    3    3      O    8   --   1.14022270E+02  9.21370209E+00 -6.56696420E-01  7.11564175E+00
  4    4    4      O    8   --   1.06164634E+02  9.07394101E+00 -9.38420356E+00  7.05474712E+00
  5    5    5      O    8   --   1.21985419E+02  8.91884696E+00  1.35608851E-01  6.95430419E+00
  6    6    6      O    8   --   1.25379336E+02  9.03395215E+00 -6.28914947E-02  6.99469629E+00
  7    7    7      O    8   --   1.27911047E+02  8.93923355E+00 -4.99169762E-01  6.99383798E+00
  8    8    8      O    8   --   1.24390771E+02  9.30652040E+00  3.02990010E-01  7.09626187E+00
  9    9    9      O    8   --   1.24736553E+02  9.08895609E+00 -3.38218868E+00  7.09534312E+00
  10   10   10     O    8   --   1.20725880E+02  9.07390000E+00  4.16762289E-01  7.09022498E+00
  11   11   11     O    8   --   1.13387390E+02  9.01727500E+00  8.43842604E-01  7.10921297E+00
  12   12   12     O    8   --   1.20951388E+02  9.13805670E+00 -1.00694325E+00  7.12308034E+00
  13   13   13     O    8   --   1.02398069E+02  9.07745752E+00 -7.30533620E-01  7.05849848E+00
  14   14   14     O    8   --   1.30166200E+02  9.34461421E+00  3.29315317E+00  7.12096487E+00
  15   15   15     O    8   --   1.24708258E+02  8.90910237E+00  1.43818476E-01  6.95751996E+00
  16   16   16     O    8   --   1.18465267E+02  9.05793179E+00 -1.24059286E+00  7.10770842E+00
  17   17   17     O    8   --   1.50642147E+02  8.92978813E+00  4.27540110E+00  6.97388950E+00
  18   18   18     O    8   --   1.36632119E+02  8.98387402E+00 -8.94018116E-02  6.97501872E+00
  19   19   19     O    8   --   1.22296902E+02  8.94714058E+00 -4.54432566E+00  6.93217266E+00
  20   20   20     O    8   --   1.13074932E+02  9.05144309E+00 -7.85114271E-01  7.11176840E+00
  21   21   21     O    8   --   1.25480812E+02  8.90754078E+00 -1.40373486E+00  6.99048288E+00
  22   22   22     O    8   --   1.13058862E+02  9.11888803E+00  5.82272759E-01  7.11699733E+00
  23   23   23     O    8   --   1.23943414E+02  9.17006523E+00 -9.49500502E-02  7.10729990E+00
  24   24   24     O    8   --   1.17274821E+02  8.98000383E+00  3.64186700E-02  6.99059642E+00
  25   25   25     O    8   --   1.28603123E+02  9.08835364E+00  1.11402004E+00  7.11069313E+00
  26   26   26     O    8   --   1.38547045E+02  8.96144025E+00  2.06677697E-01  6.98669132E+00
  27   27   27     O    8   --   1.05395102E+02  9.14400717E+00  1.33824899E+00  7.10764925E+00
  28   28   28     O    8   --   1.12875705E+02  9.10222476E+00 -1.07120758E+00  6.97894874E+00
  29   29   29     Sr   38  --   1.22902172E+02  3.48351614E+01  9.35440863E-01  8.29962303E+00
  30   30   30     Sr   38  --   1.24251708E+02  5.94619247E+01  1.27531373E+01  8.29650152E+00
  31   31   31     Sr   38  --   1.38962620E+02  3.46148434E+01 -7.37490916E-03  8.27296723E+00
  32   32   32     Mo   42  --   7.86810758E+01  3.77810120E+01 -1.00796513E-01  1.13150490E+01
  33   33   33     Mo   42  --   7.23543639E+01  3.77022832E+01  1.45426029E-01  1.13014406E+01
  34   34   34     Mo   42  --   7.73708456E+01  4.77094363E+01  3.50396723E+00  1.13290229E+01
  35   35   35     Mo   42  --   7.29774597E+01  3.79382451E+01  1.62547865E-01  1.12954170E+01
  36   36   36     Mo   42  --   8.08132295E+01  4.26674204E+01 -4.73919754E+00  1.13154941E+01
  37   37   37     Mo   42  --   7.19745545E+01  3.82399579E+01  2.38629450E-01  1.13060194E+01
  38   38   38     Mo   42  --   7.43181447E+01  3.76597593E+01  3.35484037E-01  1.13010109E+01
  39   39   39     Sn   50  --   6.59465461E+01  4.53906593E+01  8.35363494E-01  1.13310358E+01
  40   40   40     Sn   50  --   6.62734202E+01  4.48370206E+01 -7.56159698E-01  1.13315688E+01
------------------------------------------------------------------------------------------------
  Sum                            4.47791332E+03  7.52461903E+02  8.31235081E-12  3.24000003E+02
```

critic2 took 6.7 s, reading the grids included, with 16 threads (Intel(R) Xeon(R) Processor).

Then they were found with those settings in the hybrid HSE06.

```
       N       E                     dE             d eps       ncg     rms          rms(c)
DAV:   1    -0.406026235576E+03   -0.40603E+03   -0.54740E+00  2596   0.149E+01    0.485E+00
DAV:   2    -0.406065597787E+03   -0.39362E-01   -0.62934E-01  2980   0.542E+00    0.579E+00
DAV:   3    -0.406045384905E+03    0.20213E-01   -0.10192E-01  2664   0.167E+00    0.581E+00
DAV:   4    -0.406044151456E+03    0.12334E-02   -0.28783E-02  2536   0.983E-01    0.495E+00
DAV:   5    -0.406042604427E+03    0.15470E-02   -0.71544E-03  2040   0.556E-01    0.397E+00
DAV:   6    -0.406041922864E+03    0.68156E-03   -0.22508E-03  1192   0.419E-01    0.301E+00
DAV:   7    -0.406041658004E+03    0.26486E-03   -0.10995E-03  1100   0.525E-01    0.227E+00
DAV:   8    -0.406041572580E+03    0.85424E-04   -0.11150E-03  1036   0.402E-01    0.171E+00
DAV:   9    -0.406041567976E+03    0.46038E-05   -0.80794E-04   968   0.536E-01    0.129E+00
DAV:  10    -0.406041612282E+03   -0.44306E-04   -0.86280E-04   928   0.358E-01    0.981E-01
DAV:  11    -0.406041662689E+03   -0.50407E-04   -0.65977E-04   908   0.502E-01    0.744E-01
DAV:  12    -0.406041720660E+03   -0.57971E-04   -0.65220E-04   896   0.299E-01    0.571E-01
DAV:  13    -0.406041766479E+03   -0.45819E-04   -0.50013E-04   896   0.452E-01    0.436E-01
DAV:  14    -0.406041813310E+03   -0.46832E-04   -0.49259E-04   896   0.246E-01
   1 F= -.40604181E+03 E0= -.40604181E+03  d E =-.229690E-38
```

```
* Integrated atomic properties
# Integrable properties 1 to 4
# Id   cp   ncp   Name  Z   mult     Volume            Pop             Lap          electrons
  1    1    1      O    8   --   1.35486967E+02  9.15006011E+00 -1.21802524E+00  7.11609439E+00
  2    2    2      O    8   --   1.33143445E+02  8.92941803E+00  1.96477997E-01  6.96879754E+00
  3    3    3      O    8   --   1.14197929E+02  9.23034164E+00 -6.79040106E-01  7.13163221E+00
  4    4    4      O    8   --   1.06309408E+02  9.09267253E+00 -9.17634916E+00  7.07286946E+00
  5    5    5      O    8   --   1.22131078E+02  8.93376210E+00  1.83041513E-01  6.96935400E+00
  6    6    6      O    8   --   1.25619029E+02  9.05012314E+00 -5.94151648E-02  7.01040064E+00
  7    7    7      O    8   --   1.28165766E+02  8.95541907E+00 -5.09127544E-01  7.00952769E+00
  8    8    8      O    8   --   1.24727626E+02  9.32459242E+00  1.67047556E-01  7.11386098E+00
  9    9    9      O    8   --   1.25059844E+02  9.10691239E+00 -3.29895589E+00  7.11278454E+00
  10   10   10     O    8   --   1.20945989E+02  9.09126093E+00  4.09567425E-01  7.10766814E+00
  11   11   11     O    8   --   1.13705226E+02  9.03499221E+00  9.10552040E-01  7.12671818E+00
  12   12   12     O    8   --   1.21100467E+02  9.15536137E+00 -1.07116429E+00  7.14025385E+00
  13   13   13     O    8   --   1.02535194E+02  9.09661775E+00 -7.07065491E-01  7.07703885E+00
  14   14   14     O    8   --   1.30470094E+02  9.36141556E+00  3.28958581E+00  7.13788452E+00
  15   15   15     O    8   --   1.24944146E+02  8.92428467E+00  5.25366368E-02  6.97296228E+00
  16   16   16     O    8   --   1.18841728E+02  9.07595446E+00 -1.09742470E+00  7.12551559E+00
  17   17   17     O    8   --   1.51052368E+02  8.94566046E+00  4.29327483E+00  6.99015174E+00
  18   18   18     O    8   --   1.36821992E+02  8.99946610E+00 -9.58727019E-02  6.99088768E+00
  19   19   19     O    8   --   1.22596627E+02  8.96277106E+00 -5.00728019E+00  6.94812432E+00
  20   20   20     O    8   --   1.13258745E+02  9.06793681E+00 -7.78739055E-01  7.12758646E+00
  21   21   21     O    8   --   1.25712094E+02  8.92296407E+00 -1.24210244E+00  7.00622808E+00
  22   22   22     O    8   --   1.13220894E+02  9.13639512E+00  5.95650638E-01  7.13427038E+00
  23   23   23     O    8   --   1.24216812E+02  9.18716012E+00 -1.20367952E-01  7.12423473E+00
  24   24   24     O    8   --   1.17517139E+02  8.99781423E+00  2.54858159E-02  7.00839191E+00
  25   25   25     O    8   --   1.28874838E+02  9.10585981E+00  9.66806838E-01  7.12808188E+00
  26   26   26     O    8   --   1.38919083E+02  8.97806368E+00  2.20005044E-01  7.00383184E+00
  27   27   27     O    8   --   1.05555054E+02  9.16100755E+00  1.35098313E+00  7.12443075E+00
  28   28   28     O    8   --   1.13064663E+02  9.11931446E+00 -1.08919477E+00  6.99616685E+00
  29   29   29     Sr   38  --   1.22632163E+02  3.48281220E+01  9.11518343E-01  8.29262837E+00
  30   30   30     Sr   38  --   1.23989446E+02  5.94548193E+01  1.23416409E+01  8.28943705E+00
  31   31   31     Sr   38  --   1.39011351E+02  3.46078501E+01 -4.63023174E-02  8.26699613E+00
  32   32   32     Mo   42  --   7.76673787E+01  3.77190208E+01 -1.25031618E-01  1.12533567E+01
  33   33   33     Mo   42  --   7.16101954E+01  3.76407312E+01  1.79127939E-01  1.12394970E+01
  34   34   34     Mo   42  --   7.64747668E+01  4.76481414E+01  3.84291610E+00  1.12679848E+01
  35   35   35     Mo   42  --   7.21923738E+01  3.78757520E+01  1.44518372E-01  1.12329469E+01
  36   36   36     Mo   42  --   7.97914655E+01  4.26064007E+01 -4.59340728E+00  1.12546637E+01
  37   37   37     Mo   42  --   7.12428149E+01  3.81781453E+01  2.80543470E-01  1.12439513E+01
  38   38   38     Mo   42  --   7.34792907E+01  3.75973501E+01  3.18245485E-01  1.12385943E+01
  39   39   39     Sn   50  --   6.56513853E+01  4.53811306E+01  9.47490014E-01  1.13220941E+01
  40   40   40     Sn   50  --   6.59764482E+01  4.48269965E+01 -7.12150038E-01  1.13221026E+01
------------------------------------------------------------------------------------------------
  Sum                            4.47791332E+03  7.52462062E+02  1.94124716E-11  3.24000003E+02
```

The error bar is the root of the sum of the squares of the two changes in each element's mean. It covers the settings and the choice between these two functionals, and not the choice of how to divide space.

| Element | First run (e) | Lighter settings (e) | HSE06 (e) | ± |
| --- | --- | --- | --- | --- |
| Sr | +1.710 | +1.710 | +1.717 | 0.007 |
| Sn | +2.670 | +2.669 | +2.678 | 0.009 |
| Mo | +2.703 | +2.691 | +2.753 | 0.063 |
| O | -1.050 | -1.047 | -1.063 | 0.017 |

Hirshfeld's rule divides space otherwise. It shares the density at each point among the atoms in proportion to their free, neutral densities, and usually gives smaller charges. Here it was applied to the smooth valence density of the first run.

```
* Integrated atomic properties
# Integrable properties 1 to 4
# Id   cp   ncp   Name  Z   mult     Volume            Pop             Lap          electrons
  1    1    1      O    8   --   7.43735461E+01  8.29452750E+00 -2.06824471E+00  6.33046913E+00
  2    2    2      O    8   --   7.92088878E+01  8.27979416E+00 -1.81409308E+00  6.31319277E+00
  3    3    3      O    8   --   6.59311134E+01  8.29187114E+00 -2.16159051E+00  6.32104615E+00
  4    4    4      O    8   --   6.61547305E+01  8.30343675E+00 -2.02303130E+00  6.34616080E+00
  5    5    5      O    8   --   7.46790751E+01  8.28562694E+00 -1.84493497E+00  6.30569797E+00
  6    6    6      O    8   --   7.43450290E+01  8.29506522E+00 -1.90098890E+00  6.32049001E+00
  7    7    7      O    8   --   7.58086028E+01  8.34408343E+00 -1.89795092E+00  6.32045250E+00
  8    8    8      O    8   --   6.83697779E+01  8.42646987E+00 -2.14612936E+00  6.34762428E+00
  9    9    9      O    8   --   6.87487338E+01  8.29904084E+00 -2.12636423E+00  6.34657989E+00
  10   10   10     O    8   --   6.96140501E+01  8.30333977E+00 -2.09040247E+00  6.32412925E+00
  11   11   11     O    8   --   6.69292772E+01  8.40702216E+00 -2.16214608E+00  6.31913453E+00
  12   12   12     O    8   --   6.87447583E+01  8.53264739E+00 -2.19518907E+00  6.32130125E+00
  13   13   13     O    8   --   6.45997538E+01  8.30622711E+00 -2.04177328E+00  6.34482784E+00
  14   14   14     O    8   --   7.05651105E+01  8.32933373E+00 -2.14085997E+00  6.32577156E+00
  15   15   15     O    8   --   7.51731739E+01  8.29657282E+00 -1.85454147E+00  6.30647298E+00
  16   16   16     O    8   --   6.91966737E+01  8.35792855E+00 -2.13023235E+00  6.32682143E+00
  17   17   17     O    8   --   8.41669187E+01  8.34300589E+00 -1.81314744E+00  6.32594055E+00
  18   18   18     O    8   --   8.00023088E+01  8.28692740E+00 -1.84813249E+00  6.32085563E+00
  19   19   19     O    8   --   7.73180135E+01  8.27570456E+00 -1.76470354E+00  6.30015909E+00
  20   20   20     O    8   --   6.57181717E+01  8.27402565E+00 -2.15929262E+00  6.31708307E+00
  21   21   21     O    8   --   7.37889337E+01  8.29030703E+00 -1.92765156E+00  6.30867725E+00
  22   22   22     O    8   --   6.66965380E+01  8.27700388E+00 -2.17868009E+00  6.31513348E+00
  23   23   23     O    8   --   6.90139719E+01  8.28299945E+00 -2.13409448E+00  6.32248577E+00
  24   24   24     O    8   --   6.99552644E+01  8.27014420E+00 -1.94159466E+00  6.31568781E+00
  25   25   25     O    8   --   7.17097020E+01  8.31987890E+00 -2.10587362E+00  6.32958310E+00
  26   26   26     O    8   --   7.76355640E+01  8.28858504E+00 -1.85146058E+00  6.32982141E+00
  27   27   27     O    8   --   6.38166205E+01  8.31565229E+00 -2.16286015E+00  6.32001053E+00
  28   28   28     O    8   --   6.95180564E+01  8.27957497E+00 -1.91742016E+00  6.31382006E+00
  29   29   29     Sr   38  --   2.63160909E+02  3.60405801E+01  4.39915468E+00  9.56954167E+00
  30   30   30     Sr   38  --   2.61941563E+02  3.60582801E+01  4.36864652E+00  9.56077755E+00
  31   31   31     Sr   38  --   3.21205288E+02  3.59167896E+01  4.29998477E+00  9.49278985E+00
  32   32   32     Mo   42  --   2.02910444E+02  4.14838291E+01  4.68509149E+00  1.30978433E+01
  33   33   33     Mo   42  --   1.69506036E+02  3.96030495E+01  4.67145901E+00  1.31070504E+01
  34   34   34     Mo   42  --   1.85033167E+02  3.94593523E+01  4.58246711E+00  1.31039287E+01
  35   35   35     Mo   42  --   1.78692326E+02  3.98937201E+01  4.79497652E+00  1.31047452E+01
  36   36   36     Mo   42  --   2.05621999E+02  3.95124968E+01  4.61075655E+00  1.30859143E+01
  37   37   37     Mo   42  --   1.67619883E+02  3.94166964E+01  4.65254347E+00  1.31104302E+01
  38   38   38     Mo   42  --   1.79484554E+02  3.94380141E+01  4.71876961E+00  1.30965246E+01
  39   39   39     Sn   50  --   1.69378897E+02  4.73896883E+01  5.30616594E+00  1.33174122E+01
  40   40   40     Sn   50  --   1.71575901E+02  4.85997858E+01  5.31336839E+00  1.33136131E+01
------------------------------------------------------------------------------------------------
  Sum                            4.47791332E+03  7.15669079E+02 -2.39557707E-10  3.24000001E+02
```

critic2 took 18.2 s, reading the grids included, with 16 threads (Intel(R) Xeon(R) Processor @ 2.80GHz).

| Element | Valence | Mean N | Hirshfeld charge (e) | Bader charge (e) |
| --- | --- | --- | --- | --- |
| Sr | 10 | 9.541 | +0.459 | +1.710 |
| Sn | 14 | 13.316 | +0.685 | +2.670 |
| Mo | 14 | 13.101 | +0.899 | +2.703 |
| O | 6 | 6.323 | -0.323 | -1.050 |

The nominal charges are oxidation states that were assumed with the composition, and not calculated, so they need not be this structure's. Against them the mean Bader charges are Sr +1.71 for +2 (85%), Sn +2.67 for +4 (67%), Mo +2.70 for +6 (45%) and O -1.05 for -2 (52%).

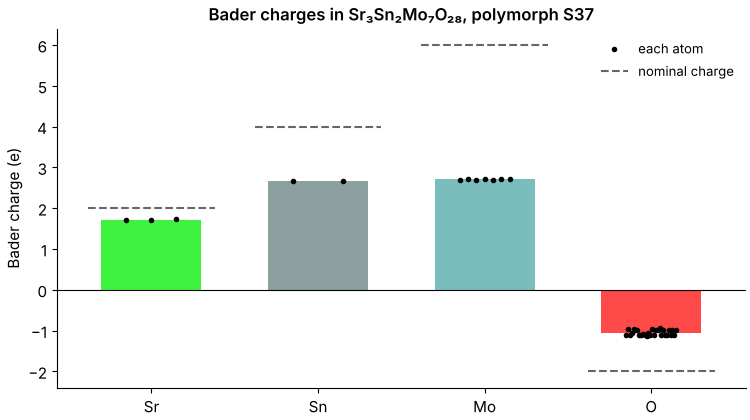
The Bader charge of each atom (dots) and each element's mean (bars), with the assumed nominal charges (dashed).

Neighbours are pairs with no third atom in the sphere that they span, and within 1.2 times either atom's nearest distance, with each distance scaled by the two covalent radii. A contact with under a fifth of the density of the densest one between the same elements is left out, as is one whose line dips twice. Along each pair's straight line the density of all electrons was interpolated, and its least value found. That lies close to the bond critical point of an unbent bond. It is low where closed shells touch, and higher where electrons are shared. Its place divides the distance into two radii.

| Pair | Distance (Å) | In the cell | Least density (e/Å³) | First radius (Å) | Second radius (Å) |
| --- | --- | --- | --- | --- | --- |
| Mo3–O19 | 1.719 | 1 | 1.740 | 0.91 | 0.81 |
| Mo5–O15 | 1.721 | 1 | 1.720 | 0.91 | 0.81 |
| Mo1–O2 | 1.724 | 1 | 1.707 | 0.91 | 0.81 |
| Mo7–O5 | 1.725 | 1 | 1.706 | 0.91 | 0.81 |
| Mo4–O28 | 1.732 | 1 | 1.677 | 0.92 | 0.81 |
| Mo4–O18 | 1.733 | 1 | 1.672 | 0.92 | 0.81 |
| Mo5–O17 | 1.733 | 1 | 1.669 | 0.92 | 0.81 |
| Mo3–O21 | 1.734 | 1 | 1.667 | 0.92 | 0.81 |
| Mo1–O26 | 1.736 | 1 | 1.655 | 0.92 | 0.82 |
| Mo2–O6 | 1.736 | 1 | 1.660 | 0.92 | 0.82 |
| Mo7–O24 | 1.736 | 1 | 1.659 | 0.92 | 0.82 |
| Mo6–O7 | 1.739 | 1 | 1.651 | 0.92 | 0.82 |
| Mo2–O4 | 1.760 | 1 | 1.560 | 0.93 | 0.83 |
| Mo6–O13 | 1.764 | 1 | 1.546 | 0.93 | 0.83 |
| Mo2–O8 | 1.779 | 1 | 1.487 | 0.94 | 0.84 |
| Mo6–O9 | 1.779 | 1 | 1.486 | 0.94 | 0.84 |
| Mo4–O27 | 1.790 | 1 | 1.379 | 0.95 | 0.84 |
| Mo6–O20 | 1.798 | 1 | 1.345 | 0.95 | 0.85 |
| Mo7–O23 | 1.799 | 1 | 1.353 | 0.95 | 0.85 |
| Mo2–O3 | 1.801 | 1 | 1.334 | 0.95 | 0.85 |
| Mo1–O10 | 1.802 | 1 | 1.359 | 0.96 | 0.85 |
| Mo3–O11 | 1.808 | 1 | 1.350 | 0.96 | 0.85 |
| Mo3–O14 | 1.811 | 1 | 1.333 | 0.96 | 0.85 |
| Mo1–O1 | 1.813 | 1 | 1.323 | 0.96 | 0.85 |
| Mo5–O16 | 1.813 | 1 | 1.329 | 0.96 | 0.85 |
| Mo5–O25 | 1.815 | 1 | 1.318 | 0.96 | 0.85 |
| Mo7–O22 | 1.830 | 1 | 1.285 | 0.97 | 0.86 |
| Mo4–O12 | 1.834 | 1 | 1.272 | 0.97 | 0.86 |
| Sn1–O20 | 2.002 | 1 | 0.740 | 1.02 | 0.98 |
| Sn2–O3 | 2.007 | 1 | 0.733 | 1.02 | 0.98 |
| Sn1–O1 | 2.033 | 1 | 0.701 | 1.04 | 1.00 |
| Sn1–O12 | 2.036 | 1 | 0.702 | 1.04 | 1.00 |
| Sn2–O10 | 2.041 | 1 | 0.685 | 1.04 | 1.00 |
| Sn2–O23 | 2.043 | 1 | 0.674 | 1.04 | 1.00 |
| Sn1–O14 | 2.044 | 1 | 0.678 | 1.04 | 1.00 |
| Sn1–O11 | 2.048 | 1 | 0.674 | 1.04 | 1.00 |
| Sn2–O22 | 2.049 | 1 | 0.680 | 1.04 | 1.00 |
| Sn1–O27 | 2.050 | 1 | 0.659 | 1.05 | 1.00 |
| Sn2–O25 | 2.053 | 1 | 0.668 | 1.05 | 1.01 |
| Sn2–O16 | 2.061 | 1 | 0.655 | 1.05 | 1.01 |
| Sr1–O6 | 2.444 | 1 | 0.261 | 1.27 | 1.17 |
| Sr3–O2 | 2.447 | 1 | 0.255 | 1.27 | 1.17 |
| Sr1–O15 | 2.457 | 1 | 0.249 | 1.30 | 1.15 |
| Sr2–O4 | 2.458 | 1 | 0.255 | 1.28 | 1.18 |
| Sr1–O13 | 2.474 | 1 | 0.246 | 1.29 | 1.19 |
| Sr2–O7 | 2.489 | 1 | 0.235 | 1.29 | 1.19 |
| Sr1–O24 | 2.497 | 1 | 0.228 | 1.30 | 1.20 |
| Sr1–O8 | 2.501 | 1 | 0.230 | 1.30 | 1.20 |
| Sr2–O28 | 2.501 | 1 | 0.227 | 1.30 | 1.20 |
| Sr2–O9 | 2.522 | 1 | 0.219 | 1.31 | 1.21 |
| Sr2–O21 | 2.522 | 1 | 0.215 | 1.31 | 1.21 |
| Sr3–O5 | 2.523 | 1 | 0.214 | 1.31 | 1.21 |
| Sr2–O8 | 2.533 | 1 | 0.214 | 1.32 | 1.22 |
| Sr3–O17 | 2.544 | 1 | 0.206 | 1.32 | 1.22 |
| Sr1–O9 | 2.555 | 1 | 0.204 | 1.33 | 1.23 |
| Sr3–O19 | 2.558 | 1 | 0.200 | 1.33 | 1.23 |
| Sr3–O18 | 2.568 | 1 | 0.193 | 1.34 | 1.23 |
| Sr3–O26 | 2.571 | 1 | 0.192 | 1.34 | 1.23 |

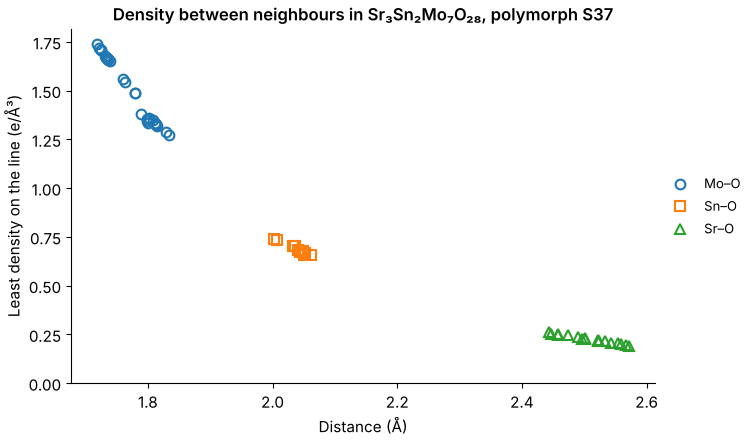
The least electron density on the straight line between each pair of neighbours, against their distance.

This is the density in e/Å³ along the densest contact of each pair of elements, against the share of the way from the first atom to the second.

| Share | Mo–O, 1.72 Å | Sn–O, 2.00 Å | Sr–O, 2.44 Å |
| --- | --- | --- | --- |
| 0.15 | 76 | 34.1 | 18.8 |
| 0.20 | 19.8 | 22.4 | 5.36 |
| 0.25 | 8.98 | 12.6 | 3.05 |
| 0.30 | 6.19 | 6.1 | 1.92 |
| 0.35 | 4.37 | 2.89 | 1.13 |
| 0.40 | 3.02 | 1.48 | 0.643 |
| 0.45 | 2.19 | 0.918 | 0.381 |
| 0.50 | 1.8 | 0.746 | 0.273 |
| 0.55 | 1.75 | 0.787 | 0.273 |
| 0.60 | 1.98 | 0.993 | 0.368 |
| 0.65 | 2.46 | 1.39 | 0.586 |
| 0.70 | 3.24 | 2.04 | 1.01 |
| 0.75 | 4.33 | 3.05 | 1.8 |
| 0.80 | 5.7 | 4.48 | 3.16 |
| 0.85 | 7.65 | 6.28 | 5.22 |

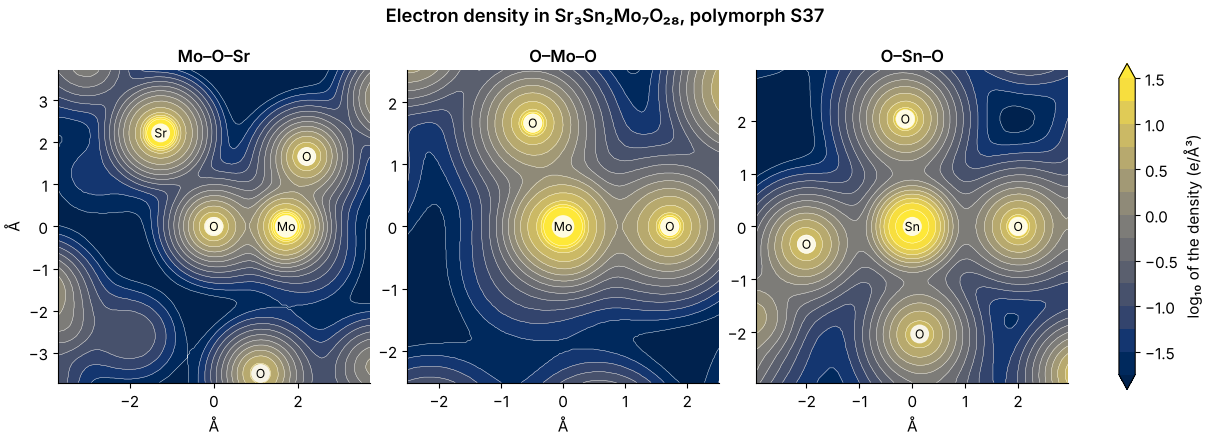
The density of all electrons in planes through Mo–O–Sr, O–Mo–O and O–Sn–O, with contours a quarter of a decade apart. Atoms within 0.35 Å of a plane are labelled.

The electron localisation function, ELF, is near 1 where electrons pair, 0.5 in a uniform gas, and near 0 between closed shells. It was found from the smooth valence orbitals on a grid of 42×42×90 points, so it is only qualitative near a nucleus, and means nothing inside the cores. These are its values along the same lines.

| Share | Mo–O | Sn–O | Sr–O |
| --- | --- | --- | --- |
| 0.25 | 0.74 | 0.04 | 0.88 |
| 0.30 | 0.75 | 0.10 | 0.87 |
| 0.35 | 0.69 | 0.17 | 0.82 |
| 0.40 | 0.57 | 0.22 | 0.60 |
| 0.45 | 0.45 | 0.23 | 0.24 |
| 0.50 | 0.38 | 0.27 | 0.09 |
| 0.55 | 0.44 | 0.41 | 0.11 |
| 0.60 | 0.60 | 0.62 | 0.33 |
| 0.65 | 0.73 | 0.78 | 0.66 |
| 0.70 | 0.77 | 0.83 | 0.82 |
| 0.75 | 0.74 | 0.81 | 0.86 |

| Pair | Mean ELF where the density is least |
| --- | --- |
| Mo–O | 0.37 |
| Sn–O | 0.28 |
| Sr–O | 0.07 |

Its maxima above 0.6 that lie over 0.45 Å from every nucleus mark bonding pairs, lone pairs, or the closed outer shell of an anion or a cation. One this close to a heavy atom can lie inside its core. In a void with almost no density the function is unreliable. Those over 0.5 Å beyond the nearest atom's covalent radius aren't listed. This is the highest beside each site.

| Nearest site | ELF | Fractional position | Distance (Å) | Next nearest | Its distance (Å) |
| --- | --- | --- | --- | --- | --- |
| Sr2 | 0.90 | 0.476 0.095 0.956 | 0.68 | O7 | 2.16 |
| Sr1 | 0.90 | 0.738 0.833 0.111 | 0.71 | O15 | 2.11 |
| Sr3 | 0.89 | 0.619 0.905 0.500 | 0.72 | O17 | 2.01 |
| O15 | 0.87 | 0.690 0.762 0.233 | 0.61 | Sr1 | 2.00 |
| O19 | 0.87 | 0.952 0.905 0.556 | 0.56 | Sr3 | 2.17 |
| Mo7 | 0.87 | 0.786 0.286 0.233 | 0.57 | O24 | 1.71 |
| O5 | 0.87 | 0.857 0.048 0.400 | 0.59 | Sr3 | 2.08 |
| Mo3 | 0.87 | 0.048 0.929 0.689 | 0.57 | O19 | 1.61 |
| O2 | 0.87 | 0.786 0.738 0.467 | 0.60 | Sr3 | 1.92 |
| O17 | 0.87 | 0.405 0.905 0.467 | 0.61 | Sr3 | 2.16 |
| Mo2 | 0.87 | 0.476 0.548 0.033 | 0.59 | O8 | 1.67 |
| O21 | 0.87 | 0.643 0.048 0.778 | 0.56 | Sr2 | 2.02 |
| O18 | 0.87 | 0.476 0.810 0.611 | 0.58 | Sr3 | 2.11 |
| Mo6 | 0.87 | 0.857 0.286 0.978 | 0.55 | O20 | 1.66 |
| O7 | 0.87 | 0.238 0.143 0.033 | 0.59 | Sr2 | 2.25 |
| Mo5 | 0.87 | 0.357 0.857 0.278 | 0.52 | O15 | 1.65 |
| O26 | 0.87 | 0.714 0.262 0.556 | 0.58 | Sr3 | 2.15 |
| O22 | 0.87 | 0.952 0.500 0.222 | 0.61 | Mo7 | 2.25 |
| O6 | 0.87 | 0.071 0.690 0.989 | 0.63 | Sr1 | 2.10 |
| Mo4 | 0.87 | 0.429 0.643 0.744 | 0.54 | O18 | 1.62 |
| O12 | 0.87 | 0.381 0.333 0.778 | 0.62 | Mo4 | 2.22 |
| O24 | 0.87 | 0.881 0.000 0.156 | 0.57 | Sr1 | 1.98 |
| O16 | 0.87 | 0.286 0.095 0.211 | 0.61 | Mo5 | 2.14 |
| O28 | 0.87 | 0.405 0.833 0.867 | 0.63 | Sr2 | 1.98 |
| O1 | 0.87 | 0.167 0.524 0.589 | 0.56 | Mo1 | 2.10 |
| Mo1 | 0.87 | 0.024 0.500 0.500 | 0.59 | O2 | 1.62 |
| O25 | 0.87 | 0.143 0.690 0.333 | 0.56 | Mo5 | 2.10 |
| O11 | 0.87 | 0.095 0.738 0.800 | 0.62 | Mo3 | 2.14 |
| O10 | 0.87 | 0.214 0.262 0.422 | 0.61 | Mo1 | 2.17 |
| O14 | 0.87 | 0.190 0.143 0.700 | 0.58 | Mo3 | 2.15 |
| O23 | 0.86 | 0.548 0.357 0.333 | 0.60 | Mo7 | 1.94 |
| O4 | 0.86 | 0.548 0.381 0.900 | 0.57 | Sr2 | 2.27 |
| O13 | 0.86 | 0.762 0.476 0.111 | 0.62 | Sr1 | 2.12 |
| O8 | 0.86 | 0.524 0.857 0.011 | 0.59 | Sr2 | 2.00 |
| O9 | 0.86 | 0.810 0.976 0.000 | 0.60 | Sr1 | 1.98 |
| O20 | 0.86 | 0.905 0.452 0.889 | 0.61 | Mo6 | 1.96 |
| O3 | 0.86 | 0.429 0.405 0.144 | 0.57 | Sn2 | 2.04 |
| O27 | 0.86 | 0.762 0.452 0.700 | 0.62 | Mo4 | 1.92 |

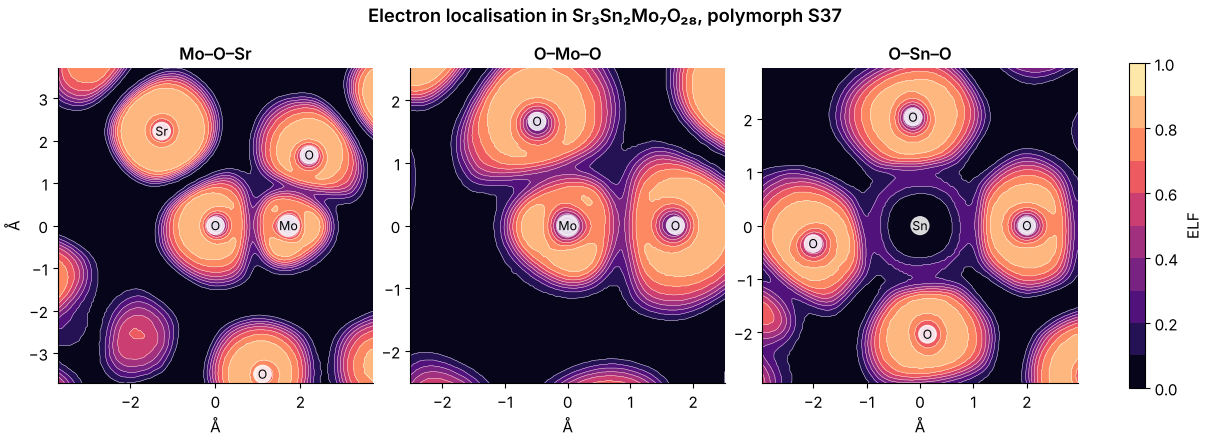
The electron localisation function of the valence electrons in planes through Mo–O–Sr, O–Mo–O and O–Sn–O. Atoms within 0.35 Å of a plane are labelled, and values inside their cores mean nothing. Any specks or ragged edges where the density is low are numerical noise.

VASP averages an electron's electrostatic energy in the smooth density over a small sphere round each nucleus. Between atoms of one element, a lower energy tends to bind the core electrons more tightly. It isn't a core level, which also feels exchange and correlation, and the true shape of the atom's own shells inside its sphere. So calculated core levels can split by more or less. These are VASP's values in eV, with the atoms in order of atomic number.

```
 average (electrostatic) potential at core
       1-121.8046       2-121.6131       3-121.6673       4-121.1792       5-121.7804
       6-121.3486       7-121.3453       8-121.2164       9-121.2506      10-121.8276
      11-121.9662      12-121.7936      13-121.1855      14-121.9852      15-121.7059
      16-121.7544      17-121.5520      18-121.6842      19-121.7646      20-121.7427
      21-121.8362      22-121.8057      23-121.9273      24-121.6168      25-121.7524
      26-121.5714      27-121.9642      28-121.6110      29 -61.3575      30 -61.5176
      31 -61.9802      32-112.3682      33-112.1496      34-112.4874      35-112.5138
      36-112.3741      37-112.1797      38-112.5295      39 -83.7400      40 -83.6943
```

| Site | Energy at the core (eV) | Below the element's mean (eV) | Madelung potential of the Bader charges (V) | Of the nominal charges (V) |
| --- | --- | --- | --- | --- |
| Sr1 | -61.358 | -0.26 | -15.97 | -23.14 |
| Sr2 | -61.518 | -0.10 | -15.76 | -22.75 |
| Sr3 | -61.980 | +0.36 | -15.55 | -24.07 |
| Sn1 | -83.740 | +0.02 | -26.57 | -41.36 |
| Sn2 | -83.694 | -0.02 | -26.77 | -41.88 |
| Mo1 | -112.368 | 0.00 | -27.77 | -58.93 |
| Mo2 | -112.150 | -0.22 | -28.59 | -59.02 |
| Mo3 | -112.487 | +0.12 | -27.21 | -57.86 |
| Mo4 | -112.514 | +0.14 | -28.05 | -58.36 |
| Mo5 | -112.374 | 0.00 | -27.97 | -59.05 |
| Mo6 | -112.180 | -0.19 | -28.45 | -58.78 |
| Mo7 | -112.529 | +0.16 | -28.01 | -58.45 |
| O1 | -121.805 | +0.15 | +15.15 | +28.89 |
| O2 | -121.613 | -0.04 | +11.99 | +24.33 |
| O3 | -121.667 | +0.02 | +15.15 | +29.04 |
| O4 | -121.179 | -0.47 | +13.41 | +28.07 |
| O5 | -121.780 | +0.13 | +12.34 | +25.60 |
| O6 | -121.349 | -0.30 | +12.44 | +25.84 |
| O7 | -121.345 | -0.31 | +12.39 | +25.86 |
| O8 | -121.216 | -0.44 | +13.56 | +24.96 |
| O9 | -121.251 | -0.40 | +13.58 | +25.19 |
| O10 | -121.828 | +0.18 | +14.93 | +28.55 |
| O11 | -121.966 | +0.31 | +15.48 | +30.16 |
| O12 | -121.794 | +0.14 | +14.82 | +27.44 |
| O13 | -121.186 | -0.47 | +13.44 | +28.31 |
| O14 | -121.985 | +0.33 | +15.37 | +28.98 |
| O15 | -121.706 | +0.05 | +12.35 | +25.88 |
| O16 | -121.754 | +0.10 | +14.96 | +28.99 |
| O17 | -121.552 | -0.10 | +12.01 | +24.26 |
| O18 | -121.684 | +0.03 | +12.61 | +25.79 |
| O19 | -121.765 | +0.11 | +12.08 | +25.39 |
| O20 | -121.743 | +0.09 | +15.22 | +29.20 |
| O21 | -121.836 | +0.18 | +13.12 | +26.59 |
| O22 | -121.806 | +0.15 | +14.86 | +27.91 |
| O23 | -121.927 | +0.28 | +15.27 | +29.25 |
| O24 | -121.617 | -0.04 | +12.87 | +27.19 |
| O25 | -121.752 | +0.10 | +14.71 | +28.01 |
| O26 | -121.571 | -0.08 | +12.82 | +26.03 |
| O27 | -121.964 | +0.31 | +15.76 | +30.67 |
| O28 | -121.611 | -0.04 | +12.73 | +27.03 |

The Madelung potentials are Ewald sums over point charges at the other nuclei. A higher one binds electrons more tightly, but it leaves out the atom's own charge and the shapes of its neighbours, so it need not follow small shifts. Their energy, E = ½ Σ qV, is -14.50 eV per atom with the Bader charges and -55.78 with the nominal ones.

## Thermal expansion and heat capacity of polymorph S37

The phonons here are calculated in the learned interatomic potential that was used for the structure search.

A harmonic crystal doesn't expand. A real one does because its frequencies change with strain, so that straining it can lower the phonons' free energy at the cost of some elastic energy. Two routes are taken. The first expands to first order about the static structure, which gives every direction. The second finds the least of the free energy over several volumes, which also gives the bulk modulus against temperature, but it keeps the static shape of the cell at each volume. Neither includes the change of frequency that the phonons' own amplitudes bring.

### Polymorph S37

The structure (P1, 40 atoms) was taken from DFT and relaxed again in the learned potential, since phonons need a structure at rest in the forces that are used. Its volume went from 16.589 to 16.791 Å³ per atom, a change of 1.2%, and the furthest that an atom moved within the cell was 0.118 Å. The conventional cell is then a = 6.885, b = 6.903 and c = 14.585 Å, with α = 86.8°, β = 79.4° and γ = 80.4°.

The force constants come from moving each of the 40 atoms of the primitive cell by ±0.02 Å along three axes, in a supercell of 2440 atoms whose shortest repeat is 36.3 Å. On a mesh of 10×10×4 wave vectors, which avoids Γ, the frequencies reach 30.24 THz and average 11.35 THz. As interpolated, the lowest is imaginary, at 0.14i THz, and the 0.00% of the modes that are imaginary or under 0.1 THz are left out of every sum.

The softest interpolated modes were calculated again in supercells that hold their wave vectors, which are given in the conventional cell's reciprocal axes.

| q | Atoms in the supercell | Lowest mode as interpolated (THz) | Calculated directly (THz) |
| --- | --- | --- | --- |
| (0, 1/10, 1/10) | 400 | 0.25i | 0.33 |
| (0, 1/8, 1/8) | 320 | 0.19i | 0.40 |

The mesh's modes are spread as follows, per atom of the crystal. Each mode is divided among the elements by their shares of its kinetic energy.

| Frequency (THz) | All | O | Sr | Mo | Sn |
| --- | --- | --- | --- | --- | --- |
| 0.00 to 1.01 | 0.0505 | 0.0181 | 0.0109 | 0.0171 | 0.0044 |
| 1.01 to 2.02 | 0.1930 | 0.0771 | 0.0324 | 0.0676 | 0.0158 |
| 2.02 to 3.02 | 0.2389 | 0.1054 | 0.0378 | 0.0818 | 0.0139 |
| 3.02 to 4.03 | 0.2224 | 0.1094 | 0.0397 | 0.0610 | 0.0123 |
| 4.03 to 5.04 | 0.2216 | 0.1143 | 0.0457 | 0.0446 | 0.0170 |
| 5.04 to 6.05 | 0.2001 | 0.1187 | 0.0335 | 0.0284 | 0.0195 |
| 6.05 to 7.06 | 0.1495 | 0.1022 | 0.0171 | 0.0164 | 0.0138 |
| 7.06 to 8.06 | 0.0933 | 0.0624 | 0.0018 | 0.0172 | 0.0119 |
| 8.06 to 9.07 | 0.1635 | 0.1304 | 0.0014 | 0.0219 | 0.0099 |
| 9.07 to 10.08 | 0.2193 | 0.1874 | 0.0016 | 0.0227 | 0.0074 |
| 10.08 to 11.09 | 0.2286 | 0.2041 | 0.0017 | 0.0189 | 0.0039 |
| 11.09 to 12.10 | 0.1516 | 0.1342 | 0.0010 | 0.0142 | 0.0023 |
| 12.10 to 13.10 | 0.0816 | 0.0645 | 0.0001 | 0.0083 | 0.0087 |
| 13.10 to 14.11 | 0.0860 | 0.0701 | 0.0001 | 0.0073 | 0.0085 |
| 21.17 to 22.18 | 0.0086 | 0.0069 | 0.0000 | 0.0017 | 0.0000 |
| 22.18 to 23.18 | 0.0517 | 0.0420 | 0.0000 | 0.0097 | 0.0000 |
| 23.18 to 24.19 | 0.0477 | 0.0391 | 0.0000 | 0.0087 | 0.0000 |
| 24.19 to 25.20 | 0.0877 | 0.0731 | 0.0000 | 0.0145 | 0.0001 |
| 25.20 to 26.21 | 0.1026 | 0.0848 | 0.0000 | 0.0177 | 0.0001 |
| 26.21 to 27.21 | 0.0952 | 0.0778 | 0.0000 | 0.0174 | 0.0001 |
| 27.21 to 28.22 | 0.0616 | 0.0526 | 0.0000 | 0.0090 | 0.0001 |
| 28.22 to 29.23 | 0.1551 | 0.1440 | 0.0001 | 0.0108 | 0.0003 |
| 29.23 to 30.24 | 0.0895 | 0.0814 | 0.0000 | 0.0079 | 0.0002 |

#### Heat capacity and entropy

With x = hν/kT, a mode adds k·x²eˣ/(eˣ − 1)² to the heat capacity, k[x/(eˣ − 1) − ln(1 − e⁻ˣ)] to the entropy, and hν/2 + kT ln(1 − e⁻ˣ) to the free energy. These are averaged over the mesh, and given per atom. The mean square frequency is 211.97 THz², which corresponds to a Debye temperature of (h/k)·√(5⟨ν²⟩/3) = 902 K.

| T (K) | Free energy (meV) | Energy (meV) | Entropy (k) | Cv (k) | Cv (J/(g K)) |
| --- | --- | --- | --- | --- | --- |
| 0 | 70.44 | 70.44 | 0.0000 | 0.0000 | 0.0000 |
| 30 | 70.32 | 70.68 | 0.1406 | 0.2740 | 0.0562 |
| 40 | 70.16 | 70.98 | 0.2391 | 0.4179 | 0.0858 |
| 50 | 69.91 | 71.40 | 0.3475 | 0.5578 | 0.1145 |
| 75 | 68.85 | 72.96 | 0.6358 | 0.8785 | 0.1804 |
| 100 | 67.17 | 75.16 | 0.9276 | 1.1557 | 0.2373 |
| 125 | 64.86 | 77.90 | 1.2111 | 1.3861 | 0.2846 |
| 150 | 61.96 | 81.10 | 1.4810 | 1.5738 | 0.3231 |
| 200 | 54.49 | 88.53 | 1.9751 | 1.8587 | 0.3816 |
| 250 | 45.02 | 97.01 | 2.4135 | 2.0698 | 0.4249 |
| 300 | 33.76 | 106.30 | 2.8060 | 2.2345 | 0.4588 |
| 350 | 20.89 | 116.22 | 3.1607 | 2.3651 | 0.4856 |
| 400 | 6.57 | 126.64 | 3.4835 | 2.4689 | 0.5069 |
| 450 | −9.09 | 137.46 | 3.7793 | 2.5518 | 0.5239 |
| 500 | −25.97 | 148.61 | 4.0517 | 2.6183 | 0.5376 |
| 600 | −63.03 | 171.62 | 4.5383 | 2.7159 | 0.5576 |
| 700 | −104.00 | 195.33 | 4.9623 | 2.7818 | 0.5711 |
| 800 | −148.41 | 219.51 | 5.3369 | 2.8279 | 0.5806 |
| 900 | −195.87 | 244.03 | 5.6720 | 2.8611 | 0.5874 |
| 1000 | −246.07 | 268.79 | 5.9748 | 2.8858 | 0.5925 |

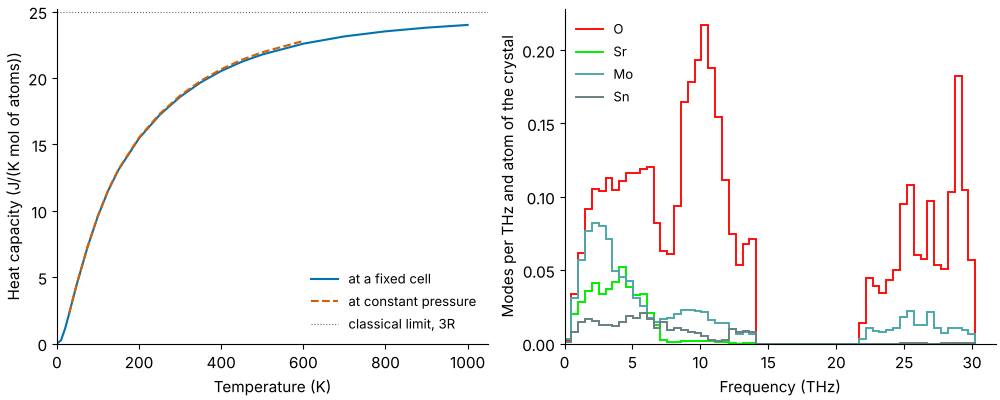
The lattice's heat capacity in S37 (left), and the density of the phonons from which it comes, divided among the elements by their shares of each mode's kinetic energy (right). The curve at constant pressure ends before the strain from warming passes 1.7% in the mean or 3% in one direction.

#### Stiffness

The cell was strained by ±0.6% in each of the six Voigt directions, with shears as engineering strains, and its atoms were relaxed each time. x, y and z are the Cartesian axes in which the conventional cell's unit vectors are a = (1.000, 0.000, 0.000), b = (0.166, 0.986, 0.000), c = (0.184, 0.026, 0.982). Stresses are in GPa, and positive in tension.

| Strain | xx | yy | zz | yz | xz | xy | Energy (meV/atom) | Largest shift (Å) |
| --- | --- | --- | --- | --- | --- | --- | --- | --- |
| +xx | 0.429 | 0.104 | 0.080 | 0.056 | −0.017 | 0.098 | 0.135 | 0.037 |
| −xx | −0.426 | −0.109 | −0.084 | −0.058 | 0.019 | −0.103 | 0.134 | 0.037 |
| +yy | 0.106 | 0.562 | 0.082 | 0.007 | 0.001 | 0.128 | 0.177 | 0.037 |
| −yy | −0.108 | −0.568 | −0.092 | −0.007 | −0.002 | −0.130 | 0.179 | 0.040 |
| +zz | 0.075 | 0.086 | 0.243 | 0.015 | −0.022 | 0.038 | 0.076 | 0.041 |
| −zz | −0.085 | −0.088 | −0.235 | −0.019 | 0.023 | −0.037 | 0.076 | 0.040 |
| +yz | 0.057 | 0.006 | 0.015 | 0.102 | 0.037 | −0.011 | 0.034 | 0.013 |
| −yz | −0.057 | −0.008 | −0.016 | −0.102 | −0.038 | 0.011 | 0.034 | 0.013 |
| +xz | −0.018 | 0.002 | −0.024 | 0.037 | 0.108 | 0.014 | 0.036 | 0.015 |
| −xz | 0.018 | −0.002 | 0.021 | −0.037 | −0.108 | −0.014 | 0.036 | 0.015 |
| +xy | 0.101 | 0.129 | 0.038 | −0.011 | 0.014 | 0.130 | 0.043 | 0.011 |
| −xy | −0.100 | −0.129 | −0.038 | 0.011 | −0.015 | −0.129 | 0.043 | 0.011 |

Each column of the stiffness is the difference between two such stresses over 0.012. So C₁₁ = (0.429 − (−0.426))/0.012 = 71.2 GPa. Making the matrix symmetric and giving it the relaxed structure's symmetry changes no entry by more than 0.2 GPa.

| C (GPa) | xx | yy | zz | yz | xz | xy |
| --- | --- | --- | --- | --- | --- | --- |
| xx | 71.2 | 17.8 | 13.5 | 9.5 | −3.0 | 16.7 |
| yy | 17.8 | 94.2 | 14.5 | 1.2 | 0.2 | 21.5 |
| zz | 13.5 | 14.5 | 39.9 | 2.7 | −3.8 | 6.3 |
| yz | 9.5 | 1.2 | 2.7 | 17.0 | 6.2 | −1.8 |
| xz | −3.0 | 0.2 | −3.8 | 6.2 | 18.0 | 2.4 |
| xy | 16.7 | 21.5 | 6.3 | −1.8 | 2.4 | 21.6 |

Its least eigenvalue is 6.3 GPa, so it resists every strain. Its inverse is the compliance S, and one over the sum of S's upper left nine entries is the static bulk modulus under even pressure, 17.3 GPa.

#### Grüneisen parameters

The force constants were calculated again in each of the twelve strained cells. A mode with eigenvector e and angular frequency ω then has γᵢ = −⟨e|∂D/∂εᵢ|e⟩/(2ω²) = −∂ln ω/∂εᵢ, where D is the dynamical matrix, and its volume parameter is the mean of γ along x, y and z. The optical modes at Γ are these. Modes within 0.005 THz share their mean. No separate long-range electric term is added to the phonons, so the splitting of longitudinal from transverse optical modes is missing at Γ and rough near it.

| Mode | THz | Mostly | γ xx | γ yy | γ zz | γ volume |
| --- | --- | --- | --- | --- | --- | --- |
| 4 | 0.97 | Sr 37% | −4.74 | −3.53 | −8.52 | −5.60 |
| 5 | 1.03 | Mo 38% | 0.58 | −1.69 | 0.25 | −0.29 |
| 6 | 1.40 | O 42% | −2.65 | −2.21 | −0.50 | −1.79 |
| 7 | 1.56 | O 41% | −1.02 | −1.15 | 0.76 | −0.47 |
| 8 | 1.59 | O 42% | −0.79 | −1.48 | −0.24 | −0.84 |
| 9 | 1.67 | O 38% | −0.40 | −0.77 | −0.33 | −0.50 |
| 10 | 1.73 | O 51% | 0.18 | 0.03 | 0.60 | 0.27 |
| 11 | 1.90 | Mo 39% | 0.01 | 0.50 | 0.58 | 0.36 |
| 12 | 2.17 | O 48% | −0.14 | 0.29 | 1.13 | 0.43 |
| 13 | 2.29 | Sr 36% | 0.27 | 0.03 | −0.71 | −0.14 |
| 14 | 2.37 | O 45% | −0.43 | −0.40 | −0.79 | −0.54 |
| 15 | 2.44 | Mo 37% | −0.64 | 0.50 | 0.12 | 0.00 |
| 16 | 2.53 | O 46% | 0.21 | 1.26 | 0.06 | 0.51 |
| 17 | 2.70 | O 48% | 1.04 | 0.77 | 0.59 | 0.80 |
| 18 | 2.75 | Mo 47% | −0.16 | 0.16 | −0.89 | −0.30 |
| 19 | 2.91 | O 47% | −0.45 | −0.64 | 0.07 | −0.34 |
| 20 | 3.00 | O 56% | 0.75 | 0.86 | 0.59 | 0.73 |
| 21 | 3.08 | O 42% | 0.34 | 0.25 | 0.01 | 0.20 |
| 22 | 3.10 | O 49% | 0.09 | 1.42 | −0.34 | 0.39 |
| 23 | 3.20 | O 36% | 0.61 | 0.43 | −0.11 | 0.31 |
| 24 | 3.27 | O 58% | 1.44 | 0.98 | 0.92 | 1.12 |
| 25 | 3.38 | O 54% | 0.33 | 1.12 | 0.19 | 0.54 |
| 26 | 3.59 | O 59% | 0.99 | 0.88 | 1.11 | 1.00 |
| 27 | 3.74 | O 57% | 0.33 | 1.23 | 0.04 | 0.53 |
| 28 | 3.82 | O 50% | 1.06 | 0.53 | 0.82 | 0.80 |
| 29 | 3.90 | O 44% | −0.61 | 0.07 | −0.54 | −0.36 |
| 30 | 4.01 | O 60% | 1.21 | 0.30 | −0.20 | 0.44 |
| 31 | 4.25 | O 56% | 0.40 | −0.27 | 0.00 | 0.04 |
| 32 | 4.30 | O 54% | 0.76 | 0.61 | 0.91 | 0.76 |
| 33 | 4.42 | O 49% | 0.52 | 0.32 | 0.04 | 0.29 |
| 34 | 4.56 | O 37% | 0.35 | 0.77 | 0.42 | 0.52 |
| 35 | 4.58 | O 54% | 0.42 | −0.22 | 0.24 | 0.15 |
| 36 | 4.68 | O 59% | 0.62 | 0.48 | 0.11 | 0.40 |
| 37 | 4.88 | O 45% | 0.78 | 0.98 | 0.41 | 0.72 |
| 38 | 5.10 | O 64% | 1.14 | 0.68 | 0.50 | 0.77 |
| 39 | 5.24 | O 68% | 0.32 | 0.25 | 0.41 | 0.33 |
| 40 | 5.33 | O 60% | 1.38 | 1.55 | 0.68 | 1.21 |
| 41 | 5.46 | O 69% | 0.56 | 1.05 | 0.49 | 0.70 |
| 42 | 5.54 | O 51% | 0.44 | 0.35 | 0.82 | 0.54 |
| 43 | 5.73 | O 67% | 0.17 | 0.42 | 0.29 | 0.29 |
| 44 | 5.81 | O 64% | 0.49 | 0.38 | 0.26 | 0.38 |
| 45 | 5.90 | O 58% | 0.65 | 1.36 | 0.95 | 0.99 |
| 46 | 6.07 | O 67% | 0.28 | 0.51 | 0.29 | 0.36 |
| 47 | 6.25 | O 69% | 0.60 | 1.08 | 0.83 | 0.84 |
| 48 | 6.48 | O 77% | 0.29 | 0.66 | 0.79 | 0.58 |
| 49 | 6.56 | O 71% | 0.60 | 1.32 | 0.98 | 0.97 |
| 50 | 6.66 | O 66% | 0.56 | 0.52 | 0.50 | 0.53 |
| 51 | 6.82 | O 75% | −0.09 | 0.62 | 0.78 | 0.44 |
| 52 | 7.25 | O 67% | 0.33 | 0.39 | 0.14 | 0.29 |
| 53 | 7.40 | O 71% | −0.10 | −0.57 | −0.45 | −0.37 |
| 54 | 7.99 | O 65% | −0.52 | −0.61 | 0.29 | −0.28 |
| 55 | 8.13 | O 76% | −0.40 | −0.17 | −0.25 | −0.27 |
| 56 | 8.17 | O 87% | −0.66 | −0.31 | −0.05 | −0.34 |
| 57 | 8.28 | O 80% | −0.74 | −0.18 | −0.01 | −0.31 |
| 58 | 8.41 | O 81% | −0.14 | −0.02 | 0.05 | −0.03 |
| 59 | 8.61 | O 76% | −0.23 | −0.39 | −0.04 | −0.22 |
| 60 | 8.76 | O 85% | −0.14 | −0.32 | 0.00 | −0.16 |
| 61 | 8.87 | O 81% | −0.29 | −0.34 | 0.00 | −0.21 |
| 62 | 8.99 | O 76% | −0.21 | 0.06 | −0.12 | −0.09 |
| 63 | 9.07 | O 83% | 0.06 | −0.11 | 0.26 | 0.07 |
| 64 | 9.16 | O 75% | −0.20 | −0.03 | 0.00 | −0.07 |
| 65 | 9.45 | O 85% | −0.12 | 0.02 | 0.32 | 0.08 |
| 66 | 9.52 | O 86% | 0.15 | 0.49 | 0.24 | 0.30 |
| 67 | 9.67 | O 84% | −0.20 | 0.02 | 0.38 | 0.06 |
| 68 | 9.78 | O 91% | 0.23 | 0.39 | 0.13 | 0.25 |
| 69 | 9.90 | O 86% | 0.01 | 0.24 | 0.26 | 0.17 |
| 70 | 10.01 | O 89% | 0.53 | 0.29 | 0.24 | 0.35 |
| 71 | 10.21 | O 93% | −0.29 | −0.10 | 0.49 | 0.03 |
| 72 | 10.27 | O 80% | 0.25 | −0.03 | 0.04 | 0.08 |
| 73 | 10.49 | O 91% | 0.12 | 0.20 | 0.34 | 0.22 |
| 74 | 10.56 | O 88% | 0.21 | 0.00 | 0.26 | 0.15 |
| 75 | 10.61 | O 88% | 0.25 | 0.14 | 0.42 | 0.27 |
| 76 | 10.65 | O 86% | 0.41 | 0.21 | 0.00 | 0.20 |
| 77 | 10.82 | O 88% | 0.59 | 0.32 | 0.14 | 0.35 |
| 78 | 10.83 | O 89% | 0.59 | 0.32 | 0.14 | 0.35 |
| 79 | 10.89 | O 94% | 0.75 | 0.22 | 0.59 | 0.52 |
| 80 | 11.20 | O 92% | 0.09 | 0.16 | 0.54 | 0.26 |
| 81 | 11.30 | O 82% | 0.85 | 0.41 | 0.55 | 0.60 |
| 82 | 11.60 | O 88% | 0.41 | 0.38 | 0.75 | 0.51 |
| 83 | 11.67 | O 87% | 0.50 | 0.17 | 0.25 | 0.31 |
| 84 | 11.86 | O 91% | 0.32 | 0.54 | 0.42 | 0.43 |
| 85 | 12.19 | O 86% | 0.28 | 1.81 | −0.11 | 0.66 |
| 86 | 12.33 | O 77% | 0.12 | 1.88 | −0.03 | 0.66 |
| 87 | 12.35 | O 78% | 0.22 | 2.72 | 0.38 | 1.11 |
| 88 | 12.50 | O 76% | 0.14 | 1.28 | 0.88 | 0.77 |
| 89 | 12.63 | O 85% | 0.64 | 2.62 | 0.54 | 1.27 |
| 90 | 13.20 | O 78% | 0.77 | 0.47 | 1.27 | 0.84 |
| 91 | 13.55 | O 84% | 2.36 | 0.36 | 0.53 | 1.08 |
| 92 | 13.77 | O 82% | 3.09 | 0.34 | 0.43 | 1.29 |
| 93 | 22.77 | O 83% | 0.51 | −0.18 | −0.06 | 0.09 |
| 94 | 23.03 | O 83% | 0.17 | 0.07 | −0.13 | 0.04 |
| 95 | 23.80 | O 82% | 0.06 | 0.50 | −0.01 | 0.18 |
| 96 | 23.92 | O 82% | 0.08 | 0.40 | 0.04 | 0.17 |
| 97 | 24.11 | O 82% | 0.16 | 0.47 | 0.20 | 0.27 |
| 98 | 24.30 | O 83% | 0.42 | 0.49 | 0.24 | 0.38 |
| 99 | 24.45 | O 83% | −0.04 | 0.60 | 0.11 | 0.22 |
| 100 | 24.91 | O 83% | 0.59 | 0.41 | 0.02 | 0.34 |
| 101 | 25.22 | O 81% | 0.36 | 0.49 | 0.22 | 0.36 |
| 102 | 25.36 | O 83% | 0.33 | 0.30 | 0.15 | 0.26 |
| 103 | 25.53 | O 83% | 0.18 | 0.24 | 0.11 | 0.18 |
| 104 | 25.63 | O 83% | 0.50 | 0.24 | 0.25 | 0.33 |
| 105 | 26.31 | O 81% | 0.04 | 0.17 | −0.06 | 0.05 |
| 106 | 26.52 | O 82% | −0.07 | 0.15 | 0.04 | 0.04 |
| 107 | 27.00 | O 81% | 0.13 | 0.23 | 0.09 | 0.15 |
| 108 | 27.10 | O 81% | 0.12 | 0.23 | 0.02 | 0.12 |
| 109 | 27.13 | O 81% | 0.03 | 0.06 | 0.00 | 0.03 |
| 110 | 27.76 | O 82% | 0.12 | 0.30 | −0.15 | 0.09 |
| 111 | 28.04 | O 92% | 0.09 | 0.14 | −0.04 | 0.06 |
| 112 | 28.33 | O 93% | 0.14 | 0.13 | −0.03 | 0.08 |
| 113 | 28.82 | O 91% | 0.18 | 0.19 | 0.04 | 0.14 |
| 114 | 28.98 | O 96% | 0.25 | 0.18 | 0.08 | 0.17 |
| 115 | 29.04 | O 96% | 0.14 | 0.11 | 0.04 | 0.10 |
| 116 | 29.11 | O 97% | 0.13 | 0.19 | 0.02 | 0.11 |
| 117 | 29.14 | O 96% | 0.06 | 0.26 | 0.11 | 0.14 |
| 118 | 29.23 | O 92% | 0.03 | 0.15 | 0.04 | 0.07 |
| 119 | 29.50 | O 88% | 0.12 | 0.17 | 0.17 | 0.16 |
| 120 | 29.59 | O 90% | 0.19 | 0.22 | 0.26 | 0.22 |

Over the whole mesh, with the branches numbered by frequency at each wave vector:

| Branch | Range (THz) | Mean γ | Its standard deviation | Heat capacity at 300 K (k) | Mostly |
| --- | --- | --- | --- | --- | --- |
| 1 | 0.14i to 1.00 | −9.05 | 5.70 | 0.994 | O 37% |
| 2 | 0.26 to 1.20 | −3.68 | 2.44 | 0.998 | O 36% |
| 3 | 0.38 to 1.37 | −2.00 | 1.39 | 0.997 | O 37% |
| 4 | 0.76 to 1.44 | −1.24 | 0.94 | 0.997 | O 37% |
| 5 | 1.00 to 1.58 | −0.94 | 0.73 | 0.996 | O 38% |
| 6 | 1.24 to 1.72 | −0.75 | 0.57 | 0.995 | O 40% |
| 7 | 1.38 to 1.83 | −0.57 | 0.49 | 0.994 | O 40% |
| 8 | 1.57 to 1.92 | −0.34 | 0.38 | 0.993 | O 41% |
| 9 | 1.69 to 2.08 | −0.16 | 0.37 | 0.992 | O 44% |
| 10 | 1.76 to 2.20 | −0.15 | 0.33 | 0.992 | O 43% |
| 11 | 1.86 to 2.36 | −0.04 | 0.33 | 0.991 | O 44% |
| 12 | 2.05 to 2.41 | −0.03 | 0.31 | 0.990 | O 43% |
| 13 | 2.15 to 2.52 | 0.02 | 0.27 | 0.989 | O 43% |
| 14 | 2.26 to 2.62 | 0.03 | 0.26 | 0.988 | O 43% |
| 15 | 2.34 to 2.74 | 0.09 | 0.26 | 0.987 | O 44% |
| 16 | 2.46 to 2.81 | 0.05 | 0.27 | 0.986 | O 43% |
| 17 | 2.56 to 2.89 | 0.16 | 0.27 | 0.984 | O 45% |
| 18 | 2.69 to 2.93 | 0.23 | 0.24 | 0.983 | O 46% |
| 19 | 2.81 to 3.06 | 0.21 | 0.21 | 0.982 | O 47% |
| 20 | 2.90 to 3.20 | 0.32 | 0.24 | 0.980 | O 46% |
| 21 | 3.03 to 3.26 | 0.41 | 0.27 | 0.979 | O 47% |
| 22 | 3.11 to 3.35 | 0.45 | 0.24 | 0.978 | O 49% |
| 23 | 3.18 to 3.51 | 0.42 | 0.27 | 0.976 | O 48% |
| 24 | 3.28 to 3.62 | 0.49 | 0.26 | 0.975 | O 50% |
| 25 | 3.37 to 3.72 | 0.37 | 0.20 | 0.973 | O 51% |
| 26 | 3.53 to 3.85 | 0.35 | 0.23 | 0.971 | O 50% |
| 27 | 3.69 to 3.98 | 0.44 | 0.19 | 0.969 | O 50% |
| 28 | 3.82 to 4.09 | 0.47 | 0.24 | 0.967 | O 49% |
| 29 | 3.91 to 4.17 | 0.39 | 0.18 | 0.966 | O 49% |
| 30 | 4.03 to 4.30 | 0.49 | 0.15 | 0.964 | O 50% |
| 31 | 4.20 to 4.43 | 0.39 | 0.17 | 0.961 | O 49% |
| 32 | 4.30 to 4.54 | 0.43 | 0.20 | 0.959 | O 51% |
| 33 | 4.41 to 4.63 | 0.47 | 0.18 | 0.958 | O 51% |
| 34 | 4.49 to 4.73 | 0.49 | 0.18 | 0.956 | O 52% |
| 35 | 4.59 to 4.83 | 0.42 | 0.19 | 0.953 | O 54% |
| 36 | 4.70 to 4.99 | 0.49 | 0.17 | 0.951 | O 53% |
| 37 | 4.87 to 5.09 | 0.66 | 0.13 | 0.949 | O 55% |
| 38 | 4.92 to 5.19 | 0.65 | 0.16 | 0.947 | O 55% |
| 39 | 5.13 to 5.30 | 0.63 | 0.18 | 0.944 | O 60% |
| 40 | 5.26 to 5.43 | 0.67 | 0.20 | 0.941 | O 62% |
| 41 | 5.37 to 5.58 | 0.61 | 0.16 | 0.938 | O 57% |
| 42 | 5.49 to 5.69 | 0.60 | 0.24 | 0.936 | O 58% |
| 43 | 5.52 to 5.79 | 0.59 | 0.22 | 0.934 | O 58% |
| 44 | 5.73 to 5.90 | 0.54 | 0.19 | 0.931 | O 62% |
| 45 | 5.84 to 6.03 | 0.60 | 0.19 | 0.928 | O 61% |
| 46 | 6.02 to 6.24 | 0.43 | 0.11 | 0.924 | O 69% |
| 47 | 6.15 to 6.35 | 0.55 | 0.14 | 0.920 | O 68% |
| 48 | 6.29 to 6.48 | 0.59 | 0.15 | 0.917 | O 68% |
| 49 | 6.42 to 6.70 | 0.62 | 0.16 | 0.914 | O 68% |
| 50 | 6.55 to 6.77 | 0.62 | 0.10 | 0.910 | O 67% |
| 51 | 6.77 to 7.03 | 0.31 | 0.17 | 0.904 | O 70% |
| 52 | 7.01 to 7.43 | 0.04 | 0.13 | 0.896 | O 65% |
| 53 | 7.22 to 7.60 | −0.06 | 0.18 | 0.890 | O 65% |
| 54 | 7.49 to 8.00 | −0.08 | 0.11 | 0.881 | O 67% |
| 55 | 7.72 to 8.20 | −0.25 | 0.07 | 0.875 | O 73% |
| 56 | 8.02 to 8.33 | −0.19 | 0.10 | 0.868 | O 70% |
| 57 | 8.27 to 8.56 | −0.18 | 0.09 | 0.862 | O 75% |
| 58 | 8.42 to 8.75 | −0.08 | 0.11 | 0.856 | O 83% |
| 59 | 8.61 to 8.84 | −0.08 | 0.12 | 0.852 | O 82% |
| 60 | 8.73 to 8.96 | 0.00 | 0.11 | 0.848 | O 85% |
| 61 | 8.87 to 9.11 | 0.01 | 0.08 | 0.845 | O 84% |
| 62 | 9.00 to 9.20 | −0.04 | 0.09 | 0.841 | O 83% |
| 63 | 9.06 to 9.39 | 0.03 | 0.11 | 0.836 | O 84% |
| 64 | 9.17 to 9.45 | 0.05 | 0.09 | 0.833 | O 84% |
| 65 | 9.35 to 9.56 | 0.16 | 0.06 | 0.829 | O 86% |
| 66 | 9.47 to 9.65 | 0.15 | 0.08 | 0.826 | O 85% |
| 67 | 9.60 to 9.79 | 0.11 | 0.06 | 0.822 | O 86% |
| 68 | 9.73 to 9.93 | 0.16 | 0.08 | 0.818 | O 87% |
| 69 | 9.85 to 9.99 | 0.12 | 0.06 | 0.814 | O 86% |
| 70 | 9.94 to 10.12 | 0.14 | 0.09 | 0.811 | O 86% |
| 71 | 10.01 to 10.23 | 0.16 | 0.07 | 0.807 | O 88% |
| 72 | 10.11 to 10.32 | 0.12 | 0.04 | 0.804 | O 88% |
| 73 | 10.21 to 10.49 | 0.15 | 0.05 | 0.799 | O 89% |
| 74 | 10.31 to 10.58 | 0.18 | 0.05 | 0.795 | O 89% |
| 75 | 10.42 to 10.62 | 0.22 | 0.04 | 0.793 | O 89% |
| 76 | 10.50 to 10.71 | 0.24 | 0.03 | 0.791 | O 88% |
| 77 | 10.56 to 10.81 | 0.38 | 0.05 | 0.786 | O 91% |
| 78 | 10.75 to 10.92 | 0.38 | 0.07 | 0.783 | O 92% |
| 79 | 10.89 to 11.01 | 0.55 | 0.03 | 0.779 | O 91% |
| 80 | 11.02 to 11.21 | 0.43 | 0.11 | 0.773 | O 91% |
| 81 | 11.15 to 11.35 | 0.49 | 0.11 | 0.769 | O 88% |
| 82 | 11.33 to 11.60 | 0.46 | 0.08 | 0.761 | O 91% |
| 83 | 11.42 to 11.72 | 0.49 | 0.10 | 0.757 | O 90% |
| 84 | 11.55 to 11.94 | 0.59 | 0.14 | 0.752 | O 90% |
| 85 | 11.73 to 12.23 | 0.65 | 0.12 | 0.745 | O 82% |
| 86 | 11.91 to 12.34 | 0.51 | 0.15 | 0.738 | O 83% |
| 87 | 12.41 to 12.56 | 0.76 | 0.08 | 0.724 | O 78% |
| 88 | 12.51 to 13.09 | 0.92 | 0.04 | 0.711 | O 79% |
| 89 | 12.69 to 13.22 | 0.98 | 0.11 | 0.706 | O 79% |
| 90 | 13.20 to 13.42 | 0.91 | 0.06 | 0.694 | O 79% |
| 91 | 13.55 to 13.79 | 1.05 | 0.03 | 0.682 | O 84% |
| 92 | 13.78 to 14.05 | 1.23 | 0.03 | 0.672 | O 82% |
| 93 | 21.69 to 22.80 | 0.20 | 0.05 | 0.380 | O 81% |
| 94 | 22.04 to 23.41 | 0.16 | 0.05 | 0.368 | O 82% |
| 95 | 22.53 to 23.87 | 0.22 | 0.04 | 0.353 | O 82% |
| 96 | 23.47 to 24.03 | 0.23 | 0.05 | 0.339 | O 82% |
| 97 | 23.98 to 24.66 | 0.28 | 0.04 | 0.324 | O 81% |
| 98 | 24.33 to 24.86 | 0.23 | 0.07 | 0.313 | O 84% |
| 99 | 24.45 to 25.11 | 0.18 | 0.07 | 0.308 | O 84% |
| 100 | 24.91 to 25.26 | 0.29 | 0.04 | 0.301 | O 84% |
| 101 | 25.20 to 25.53 | 0.25 | 0.05 | 0.296 | O 83% |
| 102 | 25.38 to 25.71 | 0.20 | 0.05 | 0.290 | O 83% |
| 103 | 25.53 to 25.87 | 0.22 | 0.08 | 0.286 | O 82% |
| 104 | 25.74 to 26.34 | 0.18 | 0.05 | 0.278 | O 83% |
| 105 | 26.20 to 26.71 | 0.14 | 0.04 | 0.267 | O 82% |
| 106 | 26.53 to 27.03 | 0.08 | 0.05 | 0.261 | O 82% |
| 107 | 26.95 to 27.12 | 0.13 | 0.02 | 0.255 | O 81% |
| 108 | 27.04 to 27.35 | 0.14 | 0.02 | 0.251 | O 82% |
| 109 | 27.15 to 27.66 | 0.11 | 0.03 | 0.246 | O 83% |
| 110 | 27.65 to 28.13 | 0.09 | 0.03 | 0.235 | O 87% |
| 111 | 28.03 to 28.46 | 0.08 | 0.02 | 0.227 | O 91% |
| 112 | 28.29 to 28.73 | 0.09 | 0.02 | 0.223 | O 90% |
| 113 | 28.58 to 28.90 | 0.09 | 0.02 | 0.218 | O 90% |
| 114 | 28.82 to 29.07 | 0.13 | 0.02 | 0.213 | O 95% |
| 115 | 28.96 to 29.15 | 0.11 | 0.02 | 0.211 | O 95% |
| 116 | 29.10 to 29.19 | 0.08 | 0.02 | 0.209 | O 95% |
| 117 | 29.14 to 29.31 | 0.13 | 0.02 | 0.207 | O 94% |
| 118 | 29.25 to 29.48 | 0.10 | 0.02 | 0.205 | O 92% |
| 119 | 29.44 to 29.87 | 0.18 | 0.02 | 0.199 | O 90% |
| 120 | 29.57 to 30.24 | 0.26 | 0.03 | 0.194 | O 90% |

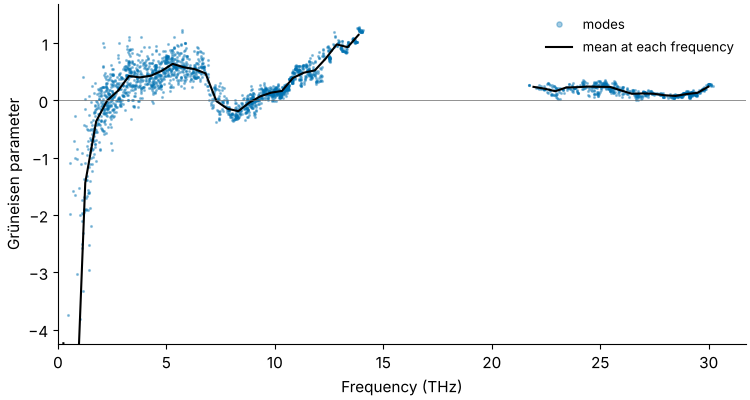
The volume Grüneisen parameters of 2,500 modes of S37 picked at random from the mesh, of which 24 lie outside the plot. A positive one softens as the crystal swells. Modes with a negative one hold 22.4% of the heat capacity at 300 K.

#### Expansion to first order

Warming at a fixed cell builds up a thermal pressure, positive in compression, whose slope with temperature is Σ c·γᵢ/V over the modes, where c is a mode's heat capacity. Letting the cell yield turns that into α = S·Σ c·γ/V. At 300 K, Cv = 2.2345 k per atom and V = 16.791 Å³ per atom, so Cv/V = 1.8374 MPa/K.

| Direction | γ, weighted by heat capacity | Thermal pressure's slope (MPa/K) | α (10⁻⁶/K) |
| --- | --- | --- | --- |
| xx | 0.027 | 0.049 | −13.14 |
| yy | 0.128 | 0.236 | −2.07 |
| zz | 0.077 | 0.142 | −3.01 |
| yz | 0.171 | 0.314 | 44.67 |
| xz | −0.181 | −0.332 | −40.78 |
| xy | 0.111 | 0.203 | 30.83 |

The first three add up to a volume coefficient of −18.2×10⁻⁶/K, and the shears are engineering strains. The tensor's principal values are −45.1, 6.5, 20.3×10⁻⁶/K. Zero-point motion alone swells the static cell by 0.41% in volume. The heat capacity at constant pressure adds T·V·α·C·α, which is 0.0118 k per atom at 300 K.

| T (K) | γ = αBV/Cv | α along a (10⁻⁶/K) | along b | along c | α volume | Volume over the static one (%) | Cp (J/(K mol of atoms)) |
| --- | --- | --- | --- | --- | --- | --- | --- |
| 30 | −2.148 | −12.94 | −1.67 | −13.56 | −27.92 | 0.363 | 2.284 |
| 40 | −1.491 | −14.19 | −1.56 | −14.34 | −29.56 | 0.334 | 3.484 |
| 50 | −1.128 | −14.76 | −1.31 | −14.55 | −29.87 | 0.305 | 4.651 |
| 75 | −0.690 | −15.18 | −0.58 | −14.10 | −28.77 | 0.231 | 7.327 |
| 100 | −0.493 | −15.12 | 0.06 | −13.25 | −27.04 | 0.161 | 9.640 |
| 125 | −0.384 | −14.87 | 0.60 | −12.39 | −25.27 | 0.096 | 11.564 |
| 150 | −0.317 | −14.56 | 1.05 | −11.65 | −23.66 | 0.035 | 13.133 |
| 200 | −0.240 | −13.95 | 1.77 | −10.56 | −21.14 | −0.077 | 15.518 |
| 250 | −0.198 | −13.47 | 2.29 | −9.89 | −19.41 | −0.178 | 17.290 |
| 300 | −0.172 | −13.12 | 2.69 | −9.46 | −18.22 | −0.272 | 18.677 |
| 350 | −0.155 | −12.87 | 2.99 | −9.18 | −17.37 | −0.361 | 19.780 |
| 400 | −0.143 | −12.67 | 3.22 | −8.99 | −16.75 | −0.446 | 20.661 |
| 450 | −0.135 | −12.53 | 3.40 | −8.86 | −16.29 | −0.529 | 21.369 |
| 500 | −0.128 | −12.42 | 3.54 | −8.76 | −15.94 | −0.609 | 21.940 |
| 600 | −0.120 | −12.26 | 3.75 | −8.63 | −15.45 | −0.766 | 22.788 |

Under 30 K the mesh is too coarse for the few modes that count. By 700 K the strain from warming has passed 1.7% in the mean or 3% in one direction, and a theory of first order gives no value.

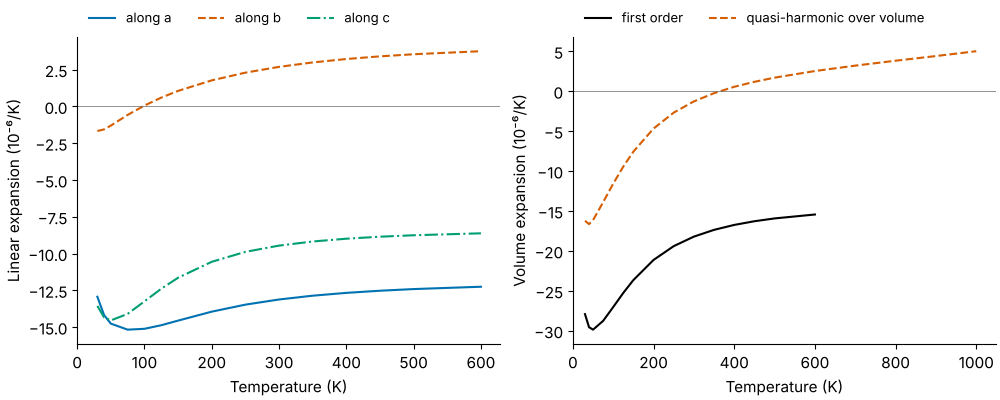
The coefficients of thermal expansion of S37, along the conventional cell's axes to first order (left) and of its volume (right). The first-order curves end before the strain from warming passes 1.7% in the mean or 3% in one direction. The quasi-harmonic curve ends where its least free energy leaves the volumes in the fit, or at 1,000 K.

#### The quasi-harmonic approximation over volume

At each of these volumes the cell's shape and the atoms were relaxed in the static potential, and the phonons were calculated again. Energies are in meV per atom, the static one being measured from the static minimum.

| Change (%) | Volume (Å³/atom) | Static energy | Static pressure (GPa) | Lowest mode (THz) | Mean (THz) | Phonons' free energy at 0 K | 300 K | 600 K | 900 K | In the fit |
| --- | --- | --- | --- | --- | --- | --- | --- | --- | --- | --- |
| −3.5 | 16.203 | 1.14 | 0.646 | 0.83i | 11.394 | 70.70 | 34.65 | −60.90 | −192.28 | no |
| −2.0 | 16.455 | 0.37 | 0.343 | 0.55i | 11.370 | 70.54 | 33.80 | −62.83 | −195.43 | no |
| −1.0 | 16.623 | 0.09 | 0.174 | 0.17i | 11.364 | 70.49 | 33.65 | −63.29 | −196.27 | yes |
| 0.0 | 16.791 | 0.00 | 0.000 | 0.13i | 11.354 | 70.44 | 33.76 | −63.03 | −195.87 | yes |
| 1.0 | 16.959 | 0.09 | −0.173 | 0.11i | 11.340 | 70.35 | 33.70 | −63.10 | −195.96 | yes |
| 2.0 | 17.127 | 0.36 | −0.349 | 0.18i | 11.319 | 70.22 | 33.49 | −63.46 | −196.48 | yes |
| 3.5 | 17.378 | 1.12 | −0.608 | 0.13i | 11.297 | 70.08 | 33.38 | −63.61 | −196.69 | yes |
| 5.0 | 17.630 | 2.29 | −0.889 | 0.12i | 11.272 | 69.92 | 33.25 | −63.80 | −196.95 | yes |
| 7.0 | 17.966 | 4.55 | −1.263 | 0.11i | 11.232 | 69.68 | 32.91 | −64.36 | −197.75 | yes |
| 9.5 | 18.386 | 8.47 | −1.733 | 0.07i | 11.179 | 69.35 | 32.41 | −65.19 | −198.94 | yes |

Modes that are imaginary or under 0.1 THz are left out of the sums, and take their entropy with them. So the fit uses the longest run of volumes round the static one in which a real lowest mode keeps a third of its frequency, the share that is left out changes by under 0.05%, the cell relaxed, and the results lie on smooth curves.

The static energy is fitted by a third-order Birch–Murnaghan curve, which gives the calculated pressures within 0.02 GPa, and the phonons' free energy by a parabola, which misses it at 300 K by at most 0.077 meV per atom. Their sum F is least at the equilibrium volume. There B = V·∂²F/∂V², α = (∂s/∂V)/B with s the entropy, and Cp = Cv + T·V·B·α².

| T (K) | Volume (Å³/atom) | B (GPa) | α volume (10⁻⁶/K) | The same to first order | Cp (J/(K mol of atoms)) |
| --- | --- | --- | --- | --- | --- |
| 0 | 16.8754 | 16.5 | 0.0 | 0.0 | 0.000 |
| 50 | 16.8652 | 16.4 | −16.2 | −29.9 | 4.651 |
| 75 | 16.8586 | 16.2 | −13.9 | −28.8 | 7.318 |
| 100 | 16.8533 | 16.1 | −11.6 | −27.0 | 9.622 |
| 125 | 16.8489 | 16.0 | −9.4 | −25.3 | 11.536 |
| 150 | 16.8454 | 15.8 | −7.6 | −23.7 | 13.095 |
| 200 | 16.8405 | 15.6 | −4.7 | −21.1 | 15.461 |
| 250 | 16.8375 | 15.3 | −2.7 | −19.4 | 17.215 |
| 300 | 16.8357 | 15.1 | −1.3 | −18.2 | 18.583 |
| 350 | 16.8348 | 14.8 | −0.3 | −17.4 | 19.668 |
| 400 | 16.8352 | 14.5 | 0.5 | −16.8 | 20.530 |
| 450 | 16.8357 | 14.3 | 1.2 | −16.3 | 21.219 |
| 500 | 16.8370 | 14.0 | 1.7 | −15.9 | 21.772 |
| 600 | 16.8405 | 13.5 | 2.5 | −15.4 | 22.583 |
| 700 | 16.8454 | 13.0 | 3.2 | none | 23.132 |
| 800 | 16.8516 | 12.5 | 3.8 | none | 23.515 |
| 900 | 16.8582 | 11.9 | 4.4 | none | 23.792 |
| 1000 | 16.8661 | 11.4 | 5.0 | none | 23.997 |

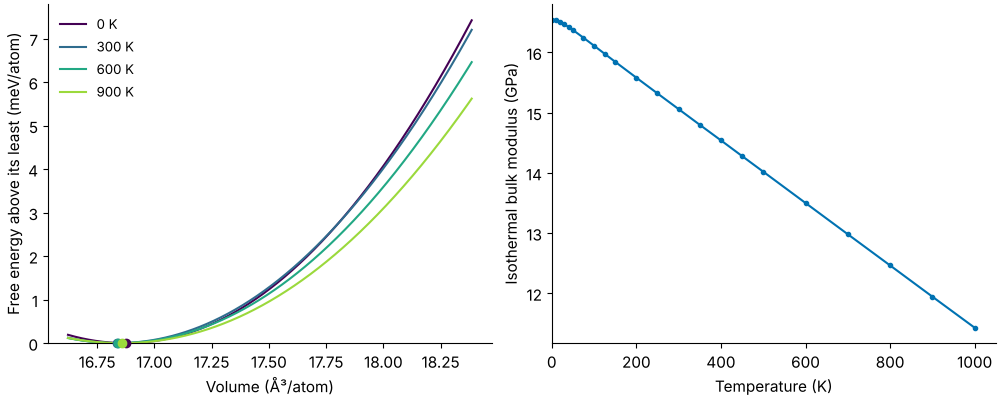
The fitted quasi-harmonic free energy of S37 against volume, each curve measured from its own lowest value, with a dot on each minimum that lies inside the range (left). The bulk modulus is the curvature at the minimum (right).

#### Error bars

The first-order calculation was repeated with a supercell of 1040 atoms, a mesh of 8×8×4 and strains of ±1.0%. Its lowest mode is 0.52i THz. At 300 K the two runs give the following.

| Run | α along a (10⁻⁶/K) | along b | along c | α volume | γ = αBV/Cv | Static B (GPa) | Cp (J/(K mol of atoms)) | Entropy (J/(K mol of atoms)) |
| --- | --- | --- | --- | --- | --- | --- | --- | --- |
| Main | −13.12 | 2.69 | −9.46 | −18.22 | −0.17 | 17.33 | 18.68 | 23.33 |
| Repeated | −20.58 | 4.09 | −8.98 | −23.26 | −0.21 | 16.85 | 18.70 | 23.31 |

The fit over volume was repeated without an outer volume.

| Fit | B (GPa) | α volume (10⁻⁶/K) |
| --- | --- | --- |
| All volumes | 15.06 | −1.28 |
| Without the smallest | 15.50 | 5.08 |
| Without the largest | 15.00 | −1.96 |

| Value | Source | Arithmetic | Change |
| --- | --- | --- | --- |
| Volume expansion, first order (10⁻⁶/K) | supercell, mesh and strain | −23.26 − −18.22 | −5.04 |
| Volume expansion, first order (10⁻⁶/K) | the two theories | −1.28 − −18.22 | 16.94 |
| Volume expansion, quasi-harmonic over volume (10⁻⁶/K) | the two theories | −18.22 − −1.28 | −16.94 |
| Volume expansion, quasi-harmonic over volume (10⁻⁶/K) | the fit's range | 5.08 − −1.28 | 6.36 |
| Grüneisen parameter, αBV/Cv | supercell, mesh and strain | −0.21 − −0.17 | −0.04 |
| Grüneisen parameter, αBV/Cv | the two theories | 16.94 × 0.0094, which is BV/Cv in 10⁶ K | 0.16 |
| Cp (J/(K mol of atoms)) | supercell, mesh and strain | 18.70 − 18.68 | 0.02 |
| Cp (J/(K mol of atoms)) | the expansion's bar | 2 × 17.67/71.97 × 0.10, which is Cp − Cv; 71.97 is the sum of the principal expansions without their signs | 0.05 |
| Vibrational entropy (J/(K mol of atoms)) | supercell, mesh and strain | 23.31 − 23.33 | −0.02 |
| Static bulk modulus (GPa) | supercell, mesh and strain | 16.85 − 17.33 | −0.48 |
| Bulk modulus, quasi-harmonic over volume (GPa) | the fit's range | 15.50 − 15.06 | 0.44 |

A value's bar is the root of the sum of the squares of its changes, and at least one in the last place that is printed.

### The polymorph's values

| At 300 K | Value | Error bar | The bar covers |
| --- | --- | --- | --- |
| Volume expansion, first order (10⁻⁶/K) | −18.2 | ±17.7 | supercell, mesh and strain; the two theories |
| Volume expansion, quasi-harmonic over volume (10⁻⁶/K) | −1.3 | ±18.1 | the two theories; the fit's range |
| Grüneisen parameter, αBV/Cv | −0.17 | ±0.16 | supercell, mesh and strain; the two theories |
| Cp (J/(K mol of atoms)) | 18.68 | ±0.05 | supercell, mesh and strain; the expansion's bar |
| Vibrational entropy (J/(K mol of atoms)) | 23.33 | ±0.02 | supercell, mesh and strain |
| Static bulk modulus (GPa) | 17.3 | ±0.5 | supercell, mesh and strain |
| Bulk modulus, quasi-harmonic over volume (GPa) | 15.1 | ±0.4 | the fit's range |
| Cp (J/(g K)) | 0.461 | ±0.001 | supercell, mesh and strain; the expansion's bar |
| Debye temperature of the hot limit, from the mean square frequency (K) | 902 | not calculated | nothing |

The linear expansion of S37 at 300 K, to first order and in 10⁻⁶/K, is:

| Run | Along a | Along b | Along c | Least principal value | Middle | Greatest |
| --- | --- | --- | --- | --- | --- | --- |
| Main | −13.1 | 2.7 | −9.5 | −45.1 | 6.5 | 20.3 |
| Repeated with other settings | −20.6 | 4.1 | −9.0 | −52.1 | 4.3 | 24.5 |

As a test, six supercells were drawn from the harmonic phonons' own distribution of displacements, with zero-point motion. This is the rms force that the harmonic constants miss in them, as a share of the whole, at the first of 100, 300 and 600 K where it passes 40%. The test's supercell is smaller than the phonons', and has harmonic constants of its own. A large share need not shift an element's mean frequency much.

| T (K) | All atoms of S37 | O | Sr | Mo | Sn |
| --- | --- | --- | --- | --- | --- |
| 600 | 48% | 55% | 48% | 39% | 38% |

No bar covers anharmonicity beyond the quasi-harmonic level or the functional's error. Even at 100 K the two routes give −27.0 and −11.6 × 10⁻⁶/K for S37, so their difference may be partly numerical. With the force constants interpolated between the supercell's own wave vectors, S37 has imaginary modes down to 0.25i THz, which are left out of any sum that meets them. At q = (0, 1/10, 1/10) in the conventional cell's reciprocal axes, interpolation gives 0.25i THz, and a supercell that holds that wave vector gives 0.33 THz. So that mode is an artefact of the interpolation. In S37 48% of the rms force at 600 K isn't harmonic, so its values at that temperature and above are rough. No separate long-range electric term is added to the phonons, so the splitting of longitudinal from transverse optical modes is missing at Γ and rough near it. Values above room temperature assume that the phase survives.

The route over volume fits a parabola to the phonons' free energy and entropy. On the same volumes, other polynomials give:

| T (K) | Fit | Volume expansion (10⁻⁶/K) | Bulk modulus (GPa) |
| --- | --- | --- | --- |
| 300 | Parabola, as above | −1.3 | 15.1 |
| 300 | Cubic | −4.6 | 13.9 |
| 300 | Quartic | −16.0 | 8.1 |

So these quasi-harmonic values hang on the fit's order, which no bar covers. The higher orders also follow the noise more, so they don't replace the parabola's.

## Thermal conductivity of the lattice of polymorph S37

The phonons here are calculated in the learned interatomic potential that was used for the structure search.

Phonons carry heat in two ways. Each mode travels as a particle until it is scattered, which gives κ = Σ c·v·v·τ/V from its heat capacity c, group velocity v and lifetime τ. Where branches lie closer together than their widths, heat also passes between them like a wave. That second part, the coherence, comes from the terms of the Green–Kubo formula that join two different branches at one wave vector, each weighted by a Lorentzian of their difference in frequency with the sum of their widths. It is negligible in simple crystals, but its share grows with temperature, and it can dominate in large or soft cells. Both need the modes' widths, and so the cubic part of the energy.

### Polymorph S37

The structure (40 atoms in the primitive cell) is at rest in the potential, and its harmonic constants come from a supercell of 2440 atoms.

#### How anharmonic it is

Six supercells were drawn at each temperature from the harmonic phonons' own distribution of displacements, with zero-point motion and without modes under 0.3 THz. The measure is the rms of the force that the harmonic constants miss, over the rms of the whole force. The test's supercell is smaller than the phonons', and has harmonic constants of its own. Perturbation theory is taken here to be rough where that passes 0.4.

| T (K) | All atoms | O | Sr | Mo | Sn |
| --- | --- | --- | --- | --- | --- |
| 100 | 0.179 | 0.177 | 0.234 | 0.176 | 0.223 |
| 300 | 0.317 | 0.350 | 0.325 | 0.269 | 0.343 |
| 600 | 0.485 | 0.550 | 0.475 | 0.394 | 0.378 |

#### Third-order force constants

Each atom of the primitive cell was moved by ±0.03 Å along each axis, together with each atom within 5.69 Å of it, in a supercell of 160 atoms. That took 68,400 supercells. From the force F on a third atom, Φ = −[F(+,+) − F(+,−) − F(−,+) + F(−,−)]/(4h²), where h is the step. The constants were kept for the 44,374 ordered sets of three atoms, the first in the primitive cell, that all lie within that range of one another. They should not depend on the order of the three, and averaging over the orders changed them by 0.32%. They should also sum to zero over any one atom, since moving the whole crystal costs nothing. The cut-off breaks that rule slightly, and restoring it changed them by 0.57%.

#### Widths

A mode decays into two others, or merges with one, at a rate given by the golden rule, and its width is that rate over 2π. The sum runs over a mesh of 108 wave vectors, of which 56 are distinct, with tetrahedra for the conservation of energy. Natural isotopes add a width that doesn't depend on temperature. Widths here are full widths in THz, and a lifetime is τ = 1/(2π × width). These are the optical modes at Γ. The rule fails for a mode that is wider than its frequency, and overstates the isotopes' width in a flat branch. No separate long-range electric term is added to the phonons, so the splitting of longitudinal from transverse optical modes is missing at Γ and rough near it.

| Mode | THz | Width at 100 K | 300 K | 600 K | From isotopes | Lifetime at 300 K (ps) |
| --- | --- | --- | --- | --- | --- | --- |
| 4 | 0.97 | 0.0203 | 0.0697 | 0.1422 | 0.0000 | 2.28 |
| 5 | 1.03 | 0.0303 | 0.0973 | 0.1962 | 0.0001 | 1.64 |
| 6 | 1.40 | 0.0641 | 0.2055 | 0.4150 | 0.0001 | 0.774 |
| 7 | 1.56 | 0.0417 | 0.1380 | 0.2798 | 0.0001 | 1.15 |
| 8 | 1.59 | 0.0372 | 0.1252 | 0.2545 | 0.0001 | 1.27 |
| 9 | 1.67 | 0.0319 | 0.1065 | 0.2163 | 0.0002 | 1.49 |
| 10 | 1.73 | 0.0700 | 0.2296 | 0.4652 | 0.0002 | 0.692 |
| 11 | 1.90 | 0.0390 | 0.1308 | 0.2656 | 0.0003 | 1.21 |
| 12 | 2.17 | 0.0523 | 0.1736 | 0.3526 | 0.0003 | 0.915 |
| 13 | 2.29 | 0.0381 | 0.1265 | 0.2566 | 0.0003 | 1.26 |
| 14 | 2.37 | 0.0477 | 0.1596 | 0.3246 | 0.0005 | 0.994 |
| 15 | 2.44 | 0.0416 | 0.1398 | 0.2842 | 0.0007 | 1.13 |
| 16 | 2.53 | 0.0490 | 0.1628 | 0.3304 | 0.0009 | 0.972 |
| 17 | 2.70 | 0.0672 | 0.2200 | 0.4461 | 0.0005 | 0.722 |
| 18 | 2.75 | 0.0544 | 0.1784 | 0.3615 | 0.0010 | 0.887 |
| 19 | 2.91 | 0.0532 | 0.1735 | 0.3516 | 0.0005 | 0.914 |
| 20 | 3.00 | 0.0694 | 0.2306 | 0.4688 | 0.0003 | 0.689 |
| 21 | 3.08 | 0.0549 | 0.1790 | 0.3625 | 0.0006 | 0.886 |
| 22 | 3.10 | 0.0783 | 0.2567 | 0.5205 | 0.0008 | 0.618 |
| 23 | 3.20 | 0.0453 | 0.1524 | 0.3100 | 0.0008 | 1.04 |
| 24 | 3.27 | 0.0614 | 0.2063 | 0.4195 | 0.0007 | 0.769 |
| 25 | 3.38 | 0.0549 | 0.1812 | 0.3675 | 0.0007 | 0.875 |
| 26 | 3.59 | 0.0679 | 0.2209 | 0.4475 | 0.0003 | 0.719 |
| 27 | 3.74 | 0.0757 | 0.2479 | 0.5020 | 0.0004 | 0.641 |
| 28 | 3.82 | 0.0669 | 0.2181 | 0.4429 | 0.0006 | 0.728 |
| 29 | 3.90 | 0.0660 | 0.2159 | 0.4375 | 0.0007 | 0.735 |
| 30 | 4.01 | 0.0726 | 0.2455 | 0.5007 | 0.0006 | 0.647 |
| 31 | 4.25 | 0.0641 | 0.2133 | 0.4344 | 0.0006 | 0.744 |
| 32 | 4.30 | 0.0794 | 0.2584 | 0.5253 | 0.0008 | 0.614 |
| 33 | 4.42 | 0.0618 | 0.2082 | 0.4247 | 0.0005 | 0.763 |
| 34 | 4.56 | 0.0765 | 0.2530 | 0.5147 | 0.0014 | 0.626 |
| 35 | 4.58 | 0.0716 | 0.2334 | 0.4735 | 0.0007 | 0.680 |
| 36 | 4.68 | 0.0625 | 0.2067 | 0.4206 | 0.0008 | 0.767 |
| 37 | 4.88 | 0.0738 | 0.2457 | 0.5007 | 0.0018 | 0.643 |
| 38 | 5.10 | 0.1205 | 0.3874 | 0.7862 | 0.0010 | 0.410 |
| 39 | 5.24 | 0.0822 | 0.2718 | 0.5531 | 0.0009 | 0.584 |
| 40 | 5.33 | 0.1047 | 0.3288 | 0.6649 | 0.0018 | 0.481 |
| 41 | 5.46 | 0.1064 | 0.3356 | 0.6793 | 0.0006 | 0.473 |
| 42 | 5.54 | 0.0740 | 0.2436 | 0.4966 | 0.0010 | 0.651 |
| 43 | 5.73 | 0.0961 | 0.3048 | 0.6169 | 0.0006 | 0.521 |
| 44 | 5.81 | 0.0927 | 0.2941 | 0.5958 | 0.0020 | 0.537 |
| 45 | 5.90 | 0.0901 | 0.2925 | 0.5947 | 0.0011 | 0.542 |
| 46 | 6.07 | 0.1296 | 0.4014 | 0.8103 | 0.0011 | 0.395 |
| 47 | 6.25 | 0.1217 | 0.3722 | 0.7502 | 0.0011 | 0.426 |
| 48 | 6.48 | 0.1273 | 0.3927 | 0.7936 | 0.0006 | 0.405 |
| 49 | 6.56 | 0.1482 | 0.4515 | 0.9097 | 0.0006 | 0.352 |
| 50 | 6.66 | 0.1119 | 0.3484 | 0.7034 | 0.0016 | 0.455 |
| 51 | 6.82 | 0.1349 | 0.4113 | 0.8294 | 0.0002 | 0.387 |
| 52 | 7.25 | 0.1898 | 0.5868 | 1.1823 | 0.0016 | 0.270 |
| 53 | 7.40 | 0.0752 | 0.2469 | 0.5031 | 0.0017 | 0.640 |
| 54 | 7.99 | 0.1638 | 0.4927 | 0.9895 | 0.0017 | 0.322 |
| 55 | 8.13 | 0.0836 | 0.2625 | 0.5312 | 0.0019 | 0.602 |
| 56 | 8.17 | 0.1050 | 0.3232 | 0.6527 | 0.0009 | 0.491 |
| 57 | 8.28 | 0.1080 | 0.3166 | 0.6354 | 0.0009 | 0.501 |
| 58 | 8.41 | 0.1162 | 0.3530 | 0.7148 | 0.0009 | 0.450 |
| 59 | 8.61 | 0.1167 | 0.3518 | 0.7083 | 0.0036 | 0.448 |
| 60 | 8.76 | 0.0960 | 0.2805 | 0.5622 | 0.0020 | 0.564 |
| 61 | 8.87 | 0.1182 | 0.3578 | 0.7227 | 0.0011 | 0.443 |
| 62 | 8.99 | 0.1092 | 0.3135 | 0.6290 | 0.0031 | 0.503 |
| 63 | 9.07 | 0.1453 | 0.4145 | 0.8281 | 0.0024 | 0.382 |
| 64 | 9.16 | 0.1950 | 0.5613 | 1.1229 | 0.0014 | 0.283 |
| 65 | 9.45 | 0.1360 | 0.4025 | 0.8085 | 0.0026 | 0.393 |
| 66 | 9.52 | 0.1227 | 0.3487 | 0.6973 | 0.0014 | 0.455 |
| 67 | 9.67 | 0.1276 | 0.3597 | 0.7179 | 0.0018 | 0.440 |
| 68 | 9.78 | 0.0919 | 0.2511 | 0.4990 | 0.0018 | 0.629 |
| 69 | 9.90 | 0.1289 | 0.3708 | 0.7409 | 0.0039 | 0.425 |
| 70 | 10.01 | 0.1491 | 0.3992 | 0.7904 | 0.0027 | 0.396 |
| 71 | 10.21 | 0.1921 | 0.5503 | 1.0981 | 0.0009 | 0.289 |
| 72 | 10.27 | 0.1182 | 0.3100 | 0.6121 | 0.0051 | 0.505 |
| 73 | 10.49 | 0.1246 | 0.3241 | 0.6400 | 0.0027 | 0.487 |
| 74 | 10.56 | 0.1001 | 0.2552 | 0.5027 | 0.0067 | 0.608 |
| 75 | 10.61 | 0.1068 | 0.2909 | 0.5773 | 0.0048 | 0.538 |
| 76 | 10.65 | 0.1119 | 0.2927 | 0.5788 | 0.0019 | 0.540 |
| 77 | 10.82 | 0.1018 | 0.2627 | 0.5173 | 0.0038 | 0.597 |
| 78 | 10.83 | 0.1278 | 0.3258 | 0.6404 | 0.0040 | 0.483 |
| 79 | 10.89 | 0.1577 | 0.4099 | 0.8072 | 0.0005 | 0.388 |
| 80 | 11.20 | 0.1180 | 0.2913 | 0.5711 | 0.0203 | 0.511 |
| 81 | 11.30 | 0.1878 | 0.4739 | 0.9324 | 0.0118 | 0.328 |
| 82 | 11.60 | 0.1383 | 0.3352 | 0.6562 | 0.0018 | 0.472 |
| 83 | 11.67 | 0.1664 | 0.4174 | 0.8248 | 0.0061 | 0.376 |
| 84 | 11.86 | 0.1644 | 0.4400 | 0.9026 | 0.0049 | 0.358 |
| 85 | 12.19 | 0.1909 | 0.5386 | 1.1307 | 0.0034 | 0.294 |
| 86 | 12.33 | 0.2271 | 0.6005 | 1.2282 | 0.0000 | 0.265 |
| 87 | 12.35 | 0.1722 | 0.4583 | 0.9504 | 0.0000 | 0.347 |
| 88 | 12.50 | 0.2116 | 0.5280 | 1.0616 | 0.0284 | 0.286 |
| 89 | 12.63 | 0.1939 | 0.5323 | 1.1213 | 0.0009 | 0.298 |
| 90 | 13.20 | 0.1623 | 0.3920 | 0.7879 | 0.0061 | 0.400 |
| 91 | 13.55 | 0.1205 | 0.2826 | 0.5696 | 0.0000 | 0.563 |
| 92 | 13.77 | 0.1321 | 0.3012 | 0.6069 | 0.0001 | 0.528 |
| 93 | 22.77 | 0.1531 | 0.3439 | 0.6660 | 0.0157 | 0.443 |
| 94 | 23.03 | 0.4082 | 0.7709 | 1.4296 | 0.0171 | 0.202 |
| 95 | 23.80 | 0.1445 | 0.2821 | 0.5341 | 0.0118 | 0.542 |
| 96 | 23.92 | 0.1360 | 0.2706 | 0.5141 | 0.0124 | 0.562 |
| 97 | 24.11 | 0.1302 | 0.2469 | 0.4633 | 0.0088 | 0.622 |
| 98 | 24.30 | 0.1785 | 0.3253 | 0.6028 | 0.0099 | 0.475 |
| 99 | 24.45 | 0.4102 | 0.6406 | 1.1293 | 0.0192 | 0.241 |
| 100 | 24.91 | 0.2028 | 0.3499 | 0.6374 | 0.0068 | 0.446 |
| 101 | 25.22 | 0.0517 | 0.1233 | 0.2411 | 0.0045 | 1.24 |
| 102 | 25.36 | 0.0788 | 0.1814 | 0.3541 | 0.0121 | 0.823 |
| 103 | 25.53 | 0.0928 | 0.2036 | 0.3924 | 0.0114 | 0.740 |
| 104 | 25.63 | 0.1259 | 0.2408 | 0.4494 | 0.0336 | 0.580 |
| 105 | 26.31 | 0.0374 | 0.1012 | 0.2005 | 0.0123 | 1.40 |
| 106 | 26.52 | 0.0394 | 0.0878 | 0.1682 | 0.0346 | 1.30 |
| 107 | 27.00 | 0.0185 | 0.0581 | 0.1186 | 0.0583 | 1.37 |
| 108 | 27.10 | 0.0166 | 0.0507 | 0.1030 | 0.0524 | 1.54 |
| 109 | 27.13 | 0.0201 | 0.0563 | 0.1125 | 0.0220 | 2.03 |
| 110 | 27.76 | 0.0638 | 0.1732 | 0.3429 | 0.0230 | 0.811 |
| 111 | 28.04 | 0.1286 | 0.2345 | 0.4242 | 0.0087 | 0.654 |
| 112 | 28.33 | 0.0565 | 0.1226 | 0.2302 | 0.0213 | 1.11 |
| 113 | 28.82 | 0.0729 | 0.1514 | 0.2807 | 0.0112 | 0.979 |
| 114 | 28.98 | 0.0498 | 0.1041 | 0.1932 | 0.0371 | 1.13 |
| 115 | 29.04 | 0.0430 | 0.0917 | 0.1712 | 0.0154 | 1.49 |
| 116 | 29.11 | 0.0636 | 0.1351 | 0.2520 | 0.0140 | 1.07 |
| 117 | 29.14 | 0.0745 | 0.1407 | 0.2547 | 0.0306 | 0.929 |
| 118 | 29.23 | 0.0616 | 0.1219 | 0.2232 | 0.0206 | 1.12 |
| 119 | 29.50 | 0.1096 | 0.2090 | 0.3792 | 0.0038 | 0.748 |
| 120 | 29.59 | 0.1326 | 0.2494 | 0.4500 | 0.0086 | 0.617 |

Over the whole mesh at 300 K, with the branches numbered by frequency and the means weighted by heat capacity:

| Branch | Mean THz | Heat capacity (kJ/(m³ K)) | Mean speed (km/s) | Mean width (THz) | Particle conductivity (mW/(m K)) |
| --- | --- | --- | --- | --- | --- |
| 1 | 0.66 | 20.3 | 1.049 | 0.1047 | 74.9 |
| 2 | 0.91 | 20.3 | 1.122 | 0.0882 | 57.2 |
| 3 | 1.09 | 20.3 | 0.948 | 0.0946 | 20.0 |
| 4 | 1.25 | 20.5 | 0.871 | 0.0966 | 15.0 |
| 5 | 1.40 | 20.5 | 0.864 | 0.1113 | 15.3 |
| 6 | 1.54 | 20.5 | 0.674 | 0.1276 | 7.6 |
| 7 | 1.65 | 20.4 | 0.659 | 0.1239 | 5.4 |
| 8 | 1.76 | 20.4 | 0.594 | 0.1272 | 4.3 |
| 9 | 1.88 | 20.4 | 0.597 | 0.1346 | 3.8 |
| 10 | 1.99 | 20.4 | 0.609 | 0.1405 | 3.8 |
| 11 | 2.10 | 20.4 | 0.638 | 0.1449 | 3.9 |
| 12 | 2.22 | 20.3 | 0.527 | 0.1408 | 2.9 |
| 13 | 2.31 | 20.3 | 0.532 | 0.1367 | 3.0 |
| 14 | 2.42 | 20.3 | 0.583 | 0.1391 | 3.3 |
| 15 | 2.51 | 20.3 | 0.544 | 0.1489 | 3.0 |
| 16 | 2.60 | 20.3 | 0.481 | 0.1485 | 2.3 |
| 17 | 2.72 | 20.2 | 0.479 | 0.1628 | 1.9 |
| 18 | 2.82 | 20.2 | 0.440 | 0.1627 | 1.8 |
| 19 | 2.94 | 20.2 | 0.410 | 0.1699 | 1.4 |
| 20 | 3.06 | 20.2 | 0.519 | 0.1736 | 2.0 |
| 21 | 3.15 | 20.1 | 0.425 | 0.1776 | 1.4 |
| 22 | 3.24 | 20.1 | 0.418 | 0.1888 | 1.2 |
| 23 | 3.36 | 20.1 | 0.475 | 0.1996 | 1.5 |
| 24 | 3.47 | 20.0 | 0.485 | 0.2039 | 1.6 |
| 25 | 3.57 | 20.0 | 0.540 | 0.1980 | 1.9 |
| 26 | 3.72 | 20.0 | 0.511 | 0.2038 | 1.7 |
| 27 | 3.84 | 19.9 | 0.518 | 0.2178 | 1.7 |
| 28 | 3.95 | 19.9 | 0.459 | 0.2160 | 1.4 |
| 29 | 4.06 | 19.8 | 0.467 | 0.2227 | 1.2 |
| 30 | 4.17 | 19.8 | 0.477 | 0.2339 | 1.2 |
| 31 | 4.30 | 19.8 | 0.364 | 0.2337 | 0.8 |
| 32 | 4.42 | 19.7 | 0.400 | 0.2409 | 0.9 |
| 33 | 4.52 | 19.7 | 0.471 | 0.2400 | 1.2 |
| 34 | 4.63 | 19.6 | 0.473 | 0.2540 | 1.1 |
| 35 | 4.74 | 19.6 | 0.395 | 0.2575 | 0.8 |
| 36 | 4.86 | 19.6 | 0.524 | 0.2613 | 1.3 |
| 37 | 4.98 | 19.5 | 0.454 | 0.2815 | 0.9 |
| 38 | 5.09 | 19.5 | 0.463 | 0.2962 | 0.9 |
| 39 | 5.23 | 19.4 | 0.368 | 0.2758 | 0.6 |
| 40 | 5.34 | 19.4 | 0.388 | 0.2869 | 0.7 |
| 41 | 5.49 | 19.3 | 0.438 | 0.2884 | 0.9 |
| 42 | 5.59 | 19.2 | 0.396 | 0.2958 | 0.6 |
| 43 | 5.69 | 19.2 | 0.442 | 0.3033 | 0.8 |
| 44 | 5.81 | 19.1 | 0.351 | 0.2973 | 0.5 |
| 45 | 5.92 | 19.1 | 0.385 | 0.3227 | 0.6 |
| 46 | 6.11 | 19.0 | 0.377 | 0.3641 | 0.5 |
| 47 | 6.26 | 18.9 | 0.361 | 0.3705 | 0.4 |
| 48 | 6.39 | 18.9 | 0.401 | 0.3825 | 0.5 |
| 49 | 6.54 | 18.8 | 0.439 | 0.4096 | 0.6 |
| 50 | 6.67 | 18.7 | 0.381 | 0.3943 | 0.4 |
| 51 | 6.92 | 18.6 | 0.481 | 0.4516 | 0.7 |
| 52 | 7.21 | 18.4 | 0.672 | 0.4100 | 1.3 |
| 53 | 7.44 | 18.3 | 0.694 | 0.3944 | 1.5 |
| 54 | 7.76 | 18.1 | 0.564 | 0.4164 | 1.1 |
| 55 | 7.97 | 18.0 | 0.597 | 0.4070 | 1.0 |
| 56 | 8.20 | 17.8 | 0.416 | 0.3812 | 0.6 |
| 57 | 8.40 | 17.7 | 0.420 | 0.4388 | 0.5 |
| 58 | 8.60 | 17.6 | 0.437 | 0.3443 | 0.7 |
| 59 | 8.73 | 17.5 | 0.341 | 0.3450 | 0.4 |
| 60 | 8.88 | 17.4 | 0.371 | 0.3336 | 0.5 |
| 61 | 8.98 | 17.4 | 0.374 | 0.3589 | 0.4 |
| 62 | 9.09 | 17.3 | 0.324 | 0.3835 | 0.3 |
| 63 | 9.23 | 17.2 | 0.483 | 0.3452 | 0.8 |
| 64 | 9.34 | 17.1 | 0.376 | 0.3244 | 0.5 |
| 65 | 9.47 | 17.0 | 0.367 | 0.3330 | 0.4 |
| 66 | 9.57 | 17.0 | 0.332 | 0.3361 | 0.4 |
| 67 | 9.69 | 16.9 | 0.355 | 0.3332 | 0.4 |
| 68 | 9.81 | 16.8 | 0.327 | 0.3690 | 0.3 |
| 69 | 9.92 | 16.7 | 0.272 | 0.3710 | 0.2 |
| 70 | 10.02 | 16.7 | 0.320 | 0.3618 | 0.4 |
| 71 | 10.13 | 16.6 | 0.357 | 0.4125 | 0.3 |
| 72 | 10.24 | 16.5 | 0.370 | 0.3612 | 0.5 |
| 73 | 10.37 | 16.4 | 0.362 | 0.3158 | 0.5 |
| 74 | 10.48 | 16.4 | 0.334 | 0.2998 | 0.4 |
| 75 | 10.55 | 16.3 | 0.269 | 0.2772 | 0.3 |
| 76 | 10.61 | 16.3 | 0.269 | 0.2714 | 0.3 |
| 77 | 10.74 | 16.2 | 0.275 | 0.3283 | 0.3 |
| 78 | 10.83 | 16.1 | 0.193 | 0.4566 | 0.1 |
| 79 | 10.96 | 16.0 | 0.175 | 0.3580 | 0.1 |
| 80 | 11.12 | 15.9 | 0.228 | 0.4051 | 0.1 |
| 81 | 11.24 | 15.8 | 0.236 | 0.4183 | 0.1 |
| 82 | 11.48 | 15.6 | 0.336 | 0.3249 | 0.4 |
| 83 | 11.57 | 15.6 | 0.378 | 0.4266 | 0.4 |
| 84 | 11.74 | 15.4 | 0.515 | 0.4143 | 0.7 |
| 85 | 11.92 | 15.3 | 0.572 | 0.5000 | 0.9 |
| 86 | 12.11 | 15.2 | 0.513 | 0.5216 | 0.5 |
| 87 | 12.49 | 14.9 | 0.167 | 0.5407 | 0.1 |
| 88 | 12.85 | 14.6 | 0.707 | 0.4512 | 1.3 |
| 89 | 13.01 | 14.5 | 0.573 | 0.4295 | 1.0 |
| 90 | 13.31 | 14.3 | 0.250 | 0.4232 | 0.1 |
| 91 | 13.66 | 14.0 | 0.299 | 0.2929 | 0.3 |
| 92 | 13.93 | 13.8 | 0.349 | 0.3287 | 0.3 |
| 93 | 22.31 | 7.8 | 1.170 | 0.3319 | 2.1 |
| 94 | 22.71 | 7.6 | 1.513 | 0.4445 | 2.7 |
| 95 | 23.20 | 7.3 | 1.715 | 0.3648 | 4.0 |
| 96 | 23.73 | 7.0 | 0.873 | 0.3528 | 1.0 |
| 97 | 24.26 | 6.7 | 0.979 | 0.2512 | 2.0 |
| 98 | 24.67 | 6.4 | 0.672 | 0.4802 | 0.4 |
| 99 | 24.86 | 6.3 | 0.736 | 0.4999 | 0.6 |
| 100 | 25.11 | 6.2 | 0.567 | 0.3406 | 0.4 |
| 101 | 25.33 | 6.1 | 0.522 | 0.2220 | 0.5 |
| 102 | 25.55 | 6.0 | 0.583 | 0.2115 | 0.7 |
| 103 | 25.71 | 5.9 | 0.487 | 0.2330 | 0.5 |
| 104 | 26.01 | 5.7 | 0.788 | 0.2428 | 1.3 |
| 105 | 26.48 | 5.5 | 0.749 | 0.1417 | 1.5 |
| 106 | 26.76 | 5.4 | 0.619 | 0.1187 | 1.3 |
| 107 | 27.02 | 5.2 | 0.324 | 0.1165 | 0.3 |
| 108 | 27.17 | 5.2 | 0.467 | 0.1204 | 0.7 |
| 109 | 27.40 | 5.1 | 0.868 | 0.1441 | 2.5 |
| 110 | 27.87 | 4.8 | 0.750 | 0.2514 | 1.0 |
| 111 | 28.30 | 4.7 | 0.495 | 0.1567 | 0.5 |
| 112 | 28.46 | 4.6 | 0.787 | 0.1494 | 2.5 |
| 113 | 28.73 | 4.5 | 0.514 | 0.1403 | 0.5 |
| 114 | 28.93 | 4.4 | 0.304 | 0.1589 | 0.2 |
| 115 | 29.06 | 4.3 | 0.252 | 0.1386 | 0.1 |
| 116 | 29.13 | 4.3 | 0.165 | 0.1711 | 0.0 |
| 117 | 29.24 | 4.3 | 0.275 | 0.1648 | 0.1 |
| 118 | 29.38 | 4.2 | 0.307 | 0.1449 | 0.2 |
| 119 | 29.67 | 4.1 | 0.576 | 0.2097 | 0.5 |
| 120 | 29.94 | 4.0 | 0.818 | 0.3284 | 0.7 |

The heat capacity comes to 1.84 MJ/(m³ K), and the last column to 0.313 W/(m K). The mean mode moves at 0.49 km/s and has a width of 0.28 THz, against a mean spacing between branches of 30.24/120 = 0.25 THz. Weighted by the particle conductivity, the median speed is 1.57 km/s, the median lifetime 2.1 ps and the median mean free path 3.1 nm.

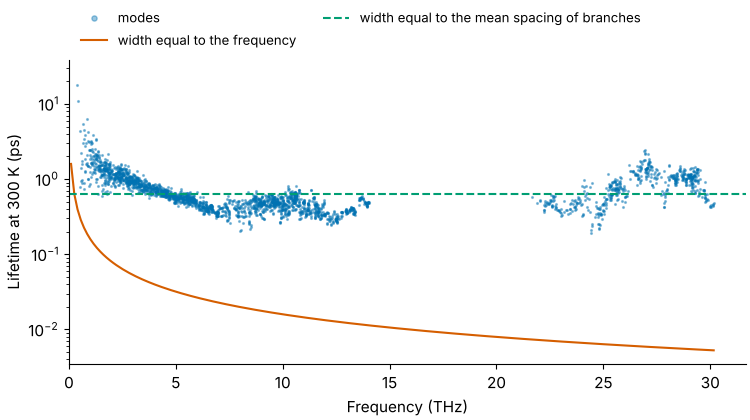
The lifetimes at 300 K of 2,500 modes of S37, picked at random from the mesh's distinct wave vectors. Modes below the dashed line overlap their neighbours, as do some above it where branches crowd. Below the solid line a mode would hardly oscillate, and none of those drawn lies there.

#### The conductivity

Conductivities are in W/(m K). x, y and z are the Cartesian axes in which the conventional cell's unit vectors are a = (1.000, 0.000, 0.000), b = (0.166, 0.986, 0.000), c = (0.184, 0.026, 0.982).

| T (K) | xx | yy | zz | yz | xz | xy | Mean as particles | Mean between branches | Mean in total | Width ÷ frequency, capped at 100%, mean by heat capacity |
| --- | --- | --- | --- | --- | --- | --- | --- | --- | --- | --- |
| 50 | 1.815 | 2.202 | 1.541 | −0.436 | −0.429 | 0.817 | 1.787 | 0.065 | 1.853 | 0.9% |
| 100 | 0.997 | 1.246 | 0.912 | −0.173 | −0.199 | 0.397 | 0.847 | 0.204 | 1.052 | 1.9% |
| 150 | 0.815 | 1.017 | 0.799 | −0.106 | −0.145 | 0.284 | 0.567 | 0.310 | 0.877 | 2.7% |
| 200 | 0.753 | 0.931 | 0.773 | −0.078 | −0.121 | 0.232 | 0.435 | 0.384 | 0.819 | 3.5% |
| 300 | 0.723 | 0.875 | 0.788 | −0.056 | −0.099 | 0.184 | 0.313 | 0.482 | 0.795 | 4.9% |
| 400 | 0.724 | 0.857 | 0.814 | −0.047 | −0.088 | 0.158 | 0.252 | 0.547 | 0.798 | 6.2% |
| 500 | 0.728 | 0.847 | 0.834 | −0.043 | −0.080 | 0.139 | 0.212 | 0.591 | 0.803 | 7.6% |
| 600 | 0.733 | 0.840 | 0.847 | −0.041 | −0.074 | 0.125 | 0.182 | 0.624 | 0.806 | 8.9% |
| 750 | 0.739 | 0.832 | 0.861 | −0.040 | −0.067 | 0.107 | 0.151 | 0.660 | 0.811 | 10.9% |
| 900 | 0.746 | 0.827 | 0.871 | −0.039 | −0.061 | 0.093 | 0.128 | 0.687 | 0.815 | 12.9% |

At 300 K the principal values are 0.586, 0.761 and 1.04, and the terms between branches give 61% of the mean. From 300 to 600 K the mean goes as T to the power 0.02, where particles with a classical heat capacity would give −1. The value at 50 K hangs on few modes, and is the least sure.

With the heat capacity C, the mean conductivity gives the diffusivity κ/C, which sets how fast a change of temperature spreads, and the effusivity √(κC), which sets how much heat a surface takes up.

| T (K) | κ (W/(m K)) | C (MJ/(m³ K)) | Diffusivity (mm²/s) | Effusivity (W √s/(m² K)) |
| --- | --- | --- | --- | --- |
| 100 | 1.05 | 0.950 | 1.11 | 1000 |
| 300 | 0.795 | 1.84 | 0.433 | 1210 |
| 600 | 0.806 | 2.23 | 0.361 | 1340 |

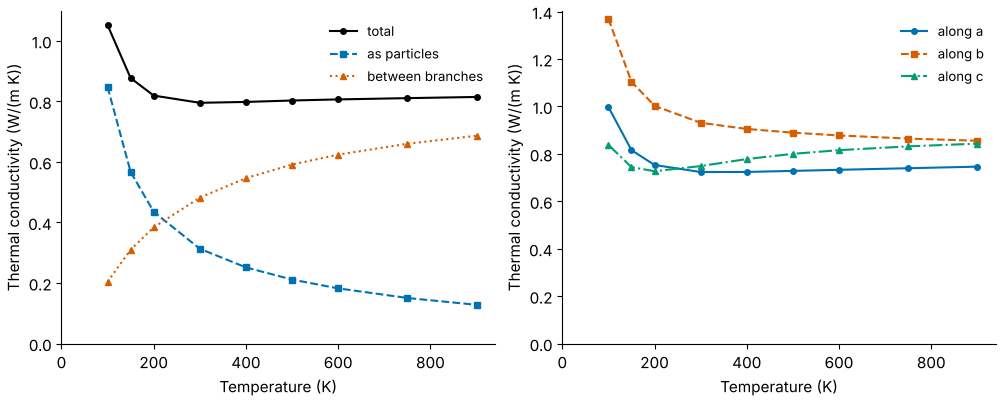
The lattice's thermal conductivity of S37, from the first run (on a mesh, with Lorentzian lines), as the mean over directions with its two parts (left), and in total along the conventional cell's axes (right).

#### Which phonons carry it

| Frequency (THz) | Particle conductivity at 300 K (mW/(m K)) |
| --- | --- |
| 0.00 to 1.51 | 187.5 |
| 1.51 to 3.02 | 44.0 |
| 3.02 to 4.53 | 18.3 |
| 4.53 to 6.05 | 10.5 |
| 6.05 to 7.56 | 5.9 |
| 7.56 to 9.07 | 5.3 |
| 9.07 to 10.58 | 5.8 |
| 10.58 to 12.09 | 3.5 |
| 12.09 to 13.60 | 2.8 |
| 13.60 to 15.11 | 0.6 |
| 15.11 to 16.63 | 0.0 |
| 16.63 to 18.14 | 0.0 |
| 18.14 to 19.65 | 0.0 |
| 19.65 to 21.16 | 0.0 |
| 21.16 to 22.67 | 3.6 |
| 22.67 to 24.18 | 6.7 |
| 24.18 to 25.70 | 4.2 |
| 25.70 to 27.21 | 5.4 |
| 27.21 to 28.72 | 6.8 |
| 28.72 to 30.23 | 2.2 |

| Mean free path up to (nm) | Share of the particle conductivity |
| --- | --- |
| 0.12 | 0.5% |
| 0.24 | 4.1% |
| 0.48 | 14.9% |
| 0.96 | 29.6% |
| 1.9 | 43.2% |
| 3.9 | 51.6% |
| 7.7 | 61.7% |
| 15 | 70.9% |
| 31 | 78.7% |

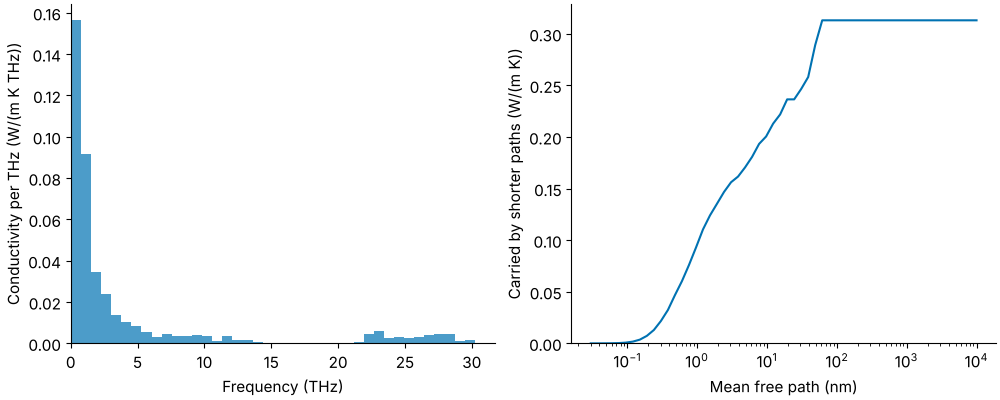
Which phonons of S37 carry the particle part of the conductivity at 300 K, by frequency (left) and accumulated over mean free path (right). Half of it comes from under 1.2 THz, and half from paths shorter than 3.1 nm.

Walls a distance L apart add a rate of about v/L to each mode. This is the mean conductivity with them, taking the terms between branches as unchanged, beside that of an isotopically pure crystal.

| T (K) | Large crystal | L = 10 nm | L = 30 nm | L = 100 nm | L = 1,000 nm | No isotopes |
| --- | --- | --- | --- | --- | --- | --- |
| 100 | 1.05 | 0.541 | 0.679 | 0.828 | 1.01 | 1.06 |
| 300 | 0.795 | 0.683 | 0.727 | 0.764 | 0.791 | 0.799 |
| 600 | 0.806 | 0.764 | 0.784 | 0.797 | 0.805 | 0.809 |

#### Convergence

At 300 K, as means over directions in W/(m K):

| Run | Wave vectors | Range of the constants (Å) | As particles | Between branches | Total |
| --- | --- | --- | --- | --- | --- |
| Main | 108 | 5.69 | 0.313 | 0.482 | 0.795 |
| Coarser mesh | 50 | 5.69 | 0.259 | 0.481 | 0.740 |
| Coarser mesh and shorter range | 50 | 4.67 | 0.237 | 0.485 | 0.722 |

The runs' differences give an error bar on the mean at 300 K. Where the finer mesh gives more, what a mesh misses is taken to go as its spacing.

| Source | Arithmetic | Change (W/(m K)) |
| --- | --- | --- |
| Mesh, carried on to an endless one | (0.795 − 0.740)/(∛(108/50) − 1) | 0.188 |
| Range of the constants | 0.722 − 0.740 | −0.018 |

The root of the sum of their squares is 0.189 W/(m K).

A finite mesh misses the longest sound waves, and relaxation times treat collisions that keep the crystal momentum as if they resisted the flow. Both tend to make the value too low, and leaving out four-phonon scattering and defects makes it too high.

### The polymorph's values

At 300 K the mean is 0.80 ± 0.19 W/(m K). That bar is the mean's alone, and covers the mesh and the range of the third-order constants, but those constants weren't tested against DFT for S37. It doesn't cover the harmonic supercell's size, four-phonon scattering, the shift of frequencies with temperature or defects, which may matter more.

At 300 K S37 conducts 0.723, 0.931 and 0.749 W/(m K) along its conventional axes a, b and c. Half of its particle part comes from mean free paths under 3.1 nm, and grains of 30 nm would bring the mean down to 0.727 W/(m K).

With the force constants interpolated between the supercell's own wave vectors, S37 has imaginary modes down to 0.25i THz, which are left out of any sum that meets them. At q = (0, 1/10, 1/10) in the conventional cell's reciprocal axes, interpolation gives 0.25i THz, and a supercell that holds that wave vector gives 0.33 THz. So that mode is an artefact of the interpolation. In S37 48% of the rms force at 600 K isn't harmonic, so its values at that temperature and above are rough. No separate long-range electric term is added to the phonons, so the splitting of longitudinal from transverse optical modes is missing at Γ and rough near it. The values are for a perfect crystal, and assume that the phase survives at each temperature.





Further known sources of error: the Lorentzian lines, which overstate the terms between branches.

## Powder patterns and thermal motion of polymorph S37

DFT here is VASP in r²SCAN+rVV10.

The phonons here are calculated in the learned interatomic potential that was used for the structure search.

A powder pattern is how a laboratory would recognise the phase. The lines' places follow from the cell by Bragg's law, λ = 2d sin θ, and their strengths from the structure factor F = Σ f·exp(−2π² g·U·g)·exp(2πi g·r), summed over the atoms. Here g is the reciprocal vector of length 1/d, r an atom's place, U its tensor of mean square displacements, and f its scattering strength. For X-rays f starts at the atomic number and falls with sin θ/λ, and for neutrons it's a fixed length, which doesn't grow with the atomic number. Both come from standard tables for neutral, natural atoms. The wavelength is set to λ = 1.5406 Å (copper Kα₁) throughout.

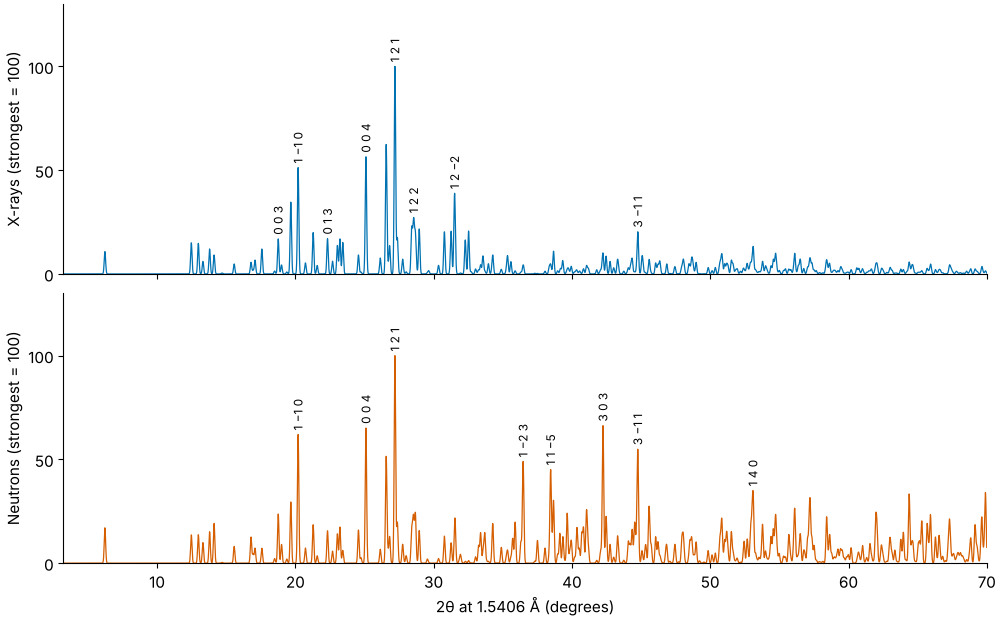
The calculated powder pattern of S37, for X-rays (top) and neutrons (bottom). Lines are given a full width of 0.12°, and some strong peaks are labelled, in the conventional cell of S37, by the reflection that adds the most at their top.

### Polymorph S37

DFT's static cell, in P1, has a = 6.861, b = 6.925 and c = 14.428 Å, with α = 86.2°, β = 79.6° and γ = 80.0°. The thermal strain comes from the learned potential's phonons in twelve strained cells. To first order it is the elastic compliance times Σ E·γ/V, where E is a mode's energy with its zero-point part, γ its Grüneisen tensor and V the volume. At 300 K that gives −0.30%, 0.20% and −0.21% along a, b and c. The cell then has a = 6.841, b = 6.939 and c = 14.400 Å, with α = 85.4°, β = 80.4° and γ = 79.5°, which is −0.3% larger in volume. The fractional coordinates are left as DFT's.

#### Thermal motion

An atom of mass m has U = Σ E·e·e*/(m·ω²), averaged over the mesh's wave vectors and summed over the branches, where E is a mode's energy with its zero-point part and e the atom's part of its eigenvector. These come from the learned potential's harmonic phonons, on a mesh of 10×10×4. A finite mesh misses a little of the longest waves' motion. At 300 K the distinct sites have the following, in Å², with B = 8π²U for the mean.

| Element and Wyckoff letter | x | y | z | Least U | Middle | Greatest | Mean U | B |
| --- | --- | --- | --- | --- | --- | --- | --- | --- |
| O a | 0.1073 | 0.4761 | 0.6004 | 0.0100 | 0.0189 | 0.0336 | 0.0208 | 1.64 |
| O a | 0.8429 | 0.6631 | 0.4704 | 0.0133 | 0.0239 | 0.0365 | 0.0245 | 1.94 |
| O a | 0.3553 | 0.4533 | 0.1380 | 0.0105 | 0.0293 | 0.0478 | 0.0292 | 2.31 |
| O a | 0.5235 | 0.4043 | 0.9384 | 0.0103 | 0.0167 | 0.0233 | 0.0168 | 1.32 |
| O a | 0.8475 | 0.0963 | 0.3650 | 0.0145 | 0.0225 | 0.0334 | 0.0235 | 1.85 |
| O a | 0.1561 | 0.6632 | 0.0011 | 0.0134 | 0.0278 | 0.0383 | 0.0265 | 2.09 |
| O a | 0.1626 | 0.1620 | 0.0179 | 0.0139 | 0.0259 | 0.0388 | 0.0262 | 2.07 |
| O a | 0.5207 | 0.7777 | 0.0273 | 0.0094 | 0.0199 | 0.0254 | 0.0182 | 1.44 |
| O a | 0.8029 | 0.0542 | 0.9794 | 0.0093 | 0.0195 | 0.0245 | 0.0178 | 1.40 |
| O a | 0.1524 | 0.3331 | 0.4133 | 0.0101 | 0.0166 | 0.0252 | 0.0173 | 1.37 |
| O a | 0.0620 | 0.7282 | 0.7638 | 0.0087 | 0.0165 | 0.0390 | 0.0214 | 1.69 |
| O a | 0.3596 | 0.4094 | 0.7544 | 0.0076 | 0.0154 | 0.0367 | 0.0199 | 1.57 |
| O a | 0.7883 | 0.4247 | 0.0761 | 0.0103 | 0.0195 | 0.0237 | 0.0179 | 1.41 |
| O a | 0.1123 | 0.1431 | 0.7226 | 0.0073 | 0.0199 | 0.0543 | 0.0272 | 2.14 |
| O a | 0.6019 | 0.7819 | 0.2517 | 0.0127 | 0.0251 | 0.0437 | 0.0272 | 2.14 |
| O a | 0.2722 | 0.0973 | 0.2540 | 0.0084 | 0.0185 | 0.0268 | 0.0179 | 1.41 |
| O a | 0.3964 | 0.9109 | 0.4253 | 0.0153 | 0.0260 | 0.0326 | 0.0246 | 1.94 |
| O a | 0.4847 | 0.7555 | 0.6435 | 0.0153 | 0.0271 | 0.0433 | 0.0286 | 2.26 |
| O a | 0.9773 | 0.9163 | 0.5891 | 0.0153 | 0.0224 | 0.0539 | 0.0305 | 2.41 |
| O a | 0.9761 | 0.3849 | 0.8811 | 0.0102 | 0.0302 | 0.0763 | 0.0389 | 3.07 |
| O a | 0.7165 | 0.0299 | 0.7528 | 0.0160 | 0.0272 | 0.0613 | 0.0348 | 2.75 |
| O a | 0.9642 | 0.4245 | 0.2462 | 0.0079 | 0.0139 | 0.0237 | 0.0152 | 1.20 |
| O a | 0.5438 | 0.3442 | 0.2928 | 0.0086 | 0.0260 | 0.0461 | 0.0269 | 2.12 |
| O a | 0.8554 | 0.0729 | 0.1734 | 0.0101 | 0.0201 | 0.0420 | 0.0241 | 1.90 |
| O a | 0.2127 | 0.6824 | 0.3066 | 0.0072 | 0.0173 | 0.0348 | 0.0197 | 1.56 |
| O a | 0.7882 | 0.2947 | 0.5487 | 0.0125 | 0.0222 | 0.0372 | 0.0240 | 1.89 |
| O a | 0.7644 | 0.4989 | 0.7350 | 0.0092 | 0.0266 | 0.0474 | 0.0277 | 2.19 |
| O a | 0.4360 | 0.7651 | 0.8385 | 0.0110 | 0.0204 | 0.0269 | 0.0194 | 1.54 |
| Sr a | 0.8289 | 0.7654 | 0.0989 | 0.0090 | 0.0136 | 0.0281 | 0.0169 | 1.33 |
| Sr a | 0.4880 | 0.0667 | 0.9106 | 0.0090 | 0.0151 | 0.0309 | 0.0183 | 1.45 |
| Sr a | 0.6540 | 0.9841 | 0.5190 | 0.0114 | 0.0163 | 0.0191 | 0.0156 | 1.23 |
| Mo a | 0.9682 | 0.4427 | 0.5087 | 0.0083 | 0.0107 | 0.0172 | 0.0121 | 0.95 |
| Mo a | 0.3964 | 0.5742 | 0.0234 | 0.0082 | 0.0101 | 0.0195 | 0.0126 | 1.00 |
| Mo a | 0.9678 | 0.9566 | 0.7063 | 0.0065 | 0.0141 | 0.0184 | 0.0130 | 1.03 |
| Mo a | 0.5060 | 0.6097 | 0.7447 | 0.0071 | 0.0133 | 0.0167 | 0.0124 | 0.98 |
| Mo a | 0.3661 | 0.8686 | 0.3121 | 0.0068 | 0.0127 | 0.0164 | 0.0120 | 0.95 |
| Mo a | 0.9249 | 0.2549 | 0.9925 | 0.0082 | 0.0101 | 0.0178 | 0.0121 | 0.95 |
| Mo a | 0.8042 | 0.2350 | 0.2647 | 0.0066 | 0.0122 | 0.0160 | 0.0116 | 0.92 |
| Sn a | 0.0644 | 0.4380 | 0.7431 | 0.0059 | 0.0094 | 0.0117 | 0.0090 | 0.71 |
| Sn a | 0.2508 | 0.3927 | 0.2740 | 0.0059 | 0.0093 | 0.0114 | 0.0089 | 0.70 |

| T (K) | Mean U of O | Mean U of Sr | Mean U of Mo | Mean U of Sn |
| --- | --- | --- | --- | --- |
| 0 | 0.0048 | 0.0021 | 0.0015 | 0.0012 |
| 100 | 0.0094 | 0.0060 | 0.0044 | 0.0032 |
| 200 | 0.0164 | 0.0114 | 0.0083 | 0.0060 |
| 300 | 0.0238 | 0.0170 | 0.0122 | 0.0089 |
| 400 | 0.0313 | 0.0225 | 0.0162 | 0.0119 |
| 600 | 0.0465 | 0.0337 | 0.0243 | 0.0177 |
| 900 | 0.0694 | 0.0504 | 0.0364 | 0.0265 |

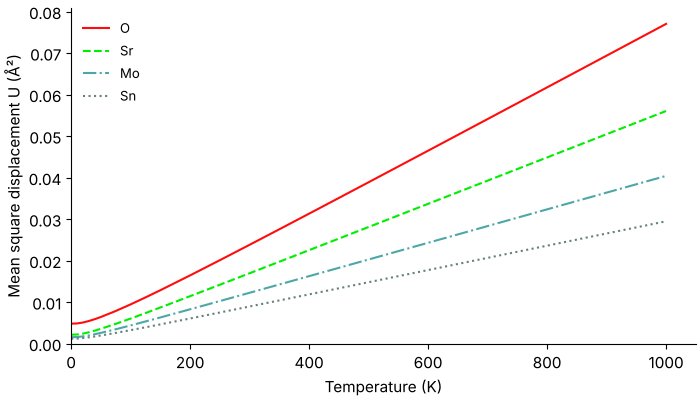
The harmonic mean square displacement along one direction in S37, averaged over directions and over each element's atoms. What remains at 0 K is zero-point motion.

#### The strongest X-ray line, worked through

For 1 2 1, d = 3.2767 Å, so 2θ = 27.19° and sin θ/λ = 0.1526 per Å. Each element's sum is over its atoms in the calculated cell of 40, and holds their phases and thermal factors.

| Element | f (electrons) | Sum, real part | Imaginary part |
| --- | --- | --- | --- |
| O | 6.43 | −5.008 | −1.374 |
| Sr | 32.04 | −1.296 | 0.815 |
| Mo | 35.73 | −6.030 | 0.704 |
| Sn | 43.15 | −0.766 | 0.015 |

Adding f times each sum gives |F| = 325.1 electrons. The line's strength is |F|² times the number of equivalent reflections, 2, times the Lorentz and polarisation factor (1 + cos²2θ)/(sin²θ·cos θ) = 33.3. Neutrons have the same form without the factor 1 + cos²2θ.

#### Lines

From 2θ = 3.1° to 70°, 466 distinct reflections reach 1% of the strongest for X-rays or for neutrons. These are the 150 strongest. Reflections that overlap are listed apart.

| h k l | d (Å) | 2θ (°) | Equivalents | X-ray F (electrons) | X-ray strength (strongest = 100) | Neutron F (fm) | Neutron strength (strongest = 100) |
| --- | --- | --- | --- | --- | --- | --- | --- |
| 0 0 1 | 14.1780 | 6.23 | 2 | 30.3 | 17.6 | 9.4 | 23.1 |
| 0 0 2 | 7.0890 | 12.48 | 2 | 72.1 | 24.6 | 16.8 | 18.5 |
| 0 1 0 | 6.8129 | 12.98 | 2 | 74.4 | 24.1 | 17.5 | 18.6 |
| 1 0 0 | 6.6434 | 13.32 | 2 | 48.9 | 9.9 | 15.3 | 13.5 |
| 1 0 1 | 6.4123 | 13.80 | 2 | 71.6 | 19.7 | 19.5 | 20.5 |
| 0 1 1 | 6.2662 | 14.12 | 2 | 63.8 | 15.0 | 22.5 | 26.0 |
| 1 0 −1 | 5.6847 | 15.58 | 2 | 51.1 | 7.9 | 16.0 | 10.9 |
| 1 0 2 | 5.2754 | 16.79 | 2 | 59.7 | 9.2 | 21.6 | 17.0 |
| 1 1 1 | 5.1857 | 17.08 | 2 | 66.2 | 10.9 | 16.6 | 9.7 |
| 0 1 2 | 5.0417 | 17.58 | 2 | 91.5 | 19.7 | 17.1 | 9.7 |
| 0 0 3 | 4.7260 | 18.76 | 2 | 116.0 | 27.6 | 33.0 | 32.1 |
| 1 1 −1 | 4.6670 | 19.00 | 2 | 59.5 | 7.1 | 20.6 | 12.2 |
| 1 0 −2 | 4.5092 | 19.67 | 2 | 174.4 | 56.6 | 38.6 | 40.0 |
| 1 −1 0 | 4.3925 | 20.20 | 2 | 218.1 | 83.9 | 57.4 | 84.0 |
| 1 −1 1 | 4.2818 | 20.73 | 2 | 72.2 | 8.7 | 20.2 | 9.9 |
| 1 0 3 | 4.1705 | 21.29 | 2 | 143.7 | 32.6 | 33.0 | 25.1 |
| 0 1 3 | 3.9789 | 22.33 | 2 | 139.4 | 27.8 | 31.7 | 21.1 |
| 1 1 −2 | 3.9163 | 22.69 | 2 | 85.2 | 10.1 | 19.7 | 7.9 |
| 1 −1 2 | 3.8574 | 23.04 | 2 | 129.3 | 22.4 | 31.1 | 19.1 |
| 1 1 3 | 3.8276 | 23.22 | 2 | 144.6 | 27.6 | 34.8 | 23.6 |
| 0 1 −3 | 3.7940 | 23.43 | 2 | 138.7 | 24.9 | 20.9 | 8.3 |
| −1 1 2 | 3.6214 | 24.56 | 2 | 112.9 | 15.0 | 35.2 | 21.6 |
| 0 0 4 | 3.5445 | 25.10 | 2 | 287.2 | 92.4 | 72.6 | 88.3 |
| 0 2 0 | 3.4065 | 26.14 | 2 | 110.5 | 12.6 | 24.2 | 9.1 |
| 2 0 1 | 3.3523 | 26.57 | 2 | 314.3 | 98.2 | 66.7 | 66.8 |
| 2 0 0 | 3.3217 | 26.82 | 2 | 150.2 | 22.0 | 34.0 | 17.1 |
| 1 2 1 | 3.2767 | 27.19 | 2 | 325.1 | 100.0 | 83.5 | 100.0 |
| 0 2 −1 | 3.2747 | 27.21 | 2 | 261.2 | 64.5 | 50.3 | 36.3 |
| 2 1 1 | 3.2578 | 27.35 | 2 | 95.5 | 8.5 | 25.4 | 9.1 |
| 1 1 −3 | 3.2541 | 27.39 | 2 | 149.1 | 20.7 | 36.1 | 18.5 |
| 2 1 0 | 3.2121 | 27.75 | 2 | 61.6 | 3.4 | 27.7 | 10.6 |
| 2 1 2 | 3.1393 | 28.41 | 2 | 192.0 | 31.8 | 37.5 | 18.6 |
| 2 0 −1 | 3.1276 | 28.52 | 2 | 148.7 | 18.9 | 37.7 | 18.6 |
| 1 2 2 | 3.1212 | 28.58 | 2 | 187.2 | 29.8 | 34.8 | 15.9 |
| −1 1 3 | 3.1101 | 28.68 | 2 | 185.5 | 29.1 | 48.6 | 30.6 |
| 0 1 −4 | 3.0810 | 28.96 | 2 | 207.2 | 35.5 | 40.9 | 21.3 |
| 2 1 3 | 2.9029 | 30.78 | 2 | 213.9 | 33.2 | 39.4 | 17.6 |
| 1 −1 4 | 2.8585 | 31.27 | 2 | 204.6 | 29.4 | 34.1 | 12.8 |
| 1 −2 0 | 2.8388 | 31.49 | 2 | 155.9 | 16.8 | 6.2 | 0.4 |
| 1 2 −2 | 2.8363 | 31.52 | 2 | 191.4 | 25.3 | 31.8 | 11.0 |
| 0 0 5 | 2.8356 | 31.53 | 2 | 166.9 | 19.2 | 21.6 | 5.1 |
| 0 2 3 | 2.8325 | 31.56 | 2 | 95.3 | 6.2 | 38.0 | 15.7 |
| −1 2 1 | 2.7706 | 32.29 | 2 | 200.5 | 26.4 | 7.7 | 0.6 |
| 2 1 −2 | 2.7507 | 32.53 | 2 | 229.2 | 33.9 | 12.8 | 1.7 |
| −2 1 1 | 2.6921 | 33.25 | 2 | 69.9 | 3.0 | 33.8 | 11.2 |
| 1 1 5 | 2.6810 | 33.40 | 2 | 108.4 | 7.2 | 44.9 | 19.7 |
| −1 1 4 | 2.6681 | 33.56 | 2 | 144.8 | 12.6 | 10.4 | 1.0 |
| 1 −2 2 | 2.6578 | 33.70 | 2 | 60.3 | 2.2 | 44.6 | 19.1 |
| 2 2 0 | 2.6145 | 34.27 | 2 | 96.1 | 5.3 | 39.7 | 14.7 |
| −1 2 2 | 2.6135 | 34.28 | 2 | 121.2 | 8.4 | 33.2 | 10.2 |
| 1 2 4 | 2.5690 | 34.90 | 2 | 74.3 | 3.1 | 32.9 | 9.8 |
| 2 0 −3 | 2.5377 | 35.34 | 2 | 139.0 | 10.4 | 23.5 | 4.9 |
| 0 2 4 | 2.5209 | 35.59 | 2 | 135.2 | 9.7 | 20.8 | 3.8 |
| −2 1 2 | 2.5120 | 35.71 | 2 | 15.3 | 0.1 | 43.1 | 16.0 |
| 2 2 −1 | 2.5000 | 35.89 | 2 | 68.9 | 2.5 | 56.0 | 26.8 |
| 1 0 −5 | 2.4724 | 36.31 | 2 | 51.6 | 1.4 | 40.2 | 13.5 |
| 2 2 3 | 2.4626 | 36.46 | 2 | 11.1 | 0.1 | 55.6 | 25.6 |
| 1 −1 5 | 2.4626 | 36.46 | 2 | 26.9 | 0.4 | 43.2 | 15.5 |
| 1 −2 3 | 2.4601 | 36.49 | 2 | 102.3 | 5.3 | 58.3 | 28.2 |
| 0 2 −4 | 2.3961 | 37.51 | 2 | 28.9 | 0.4 | 43.4 | 14.8 |
| 0 0 6 | 2.3630 | 38.05 | 2 | 68.8 | 2.2 | 35.8 | 9.8 |
| 1 1 −5 | 2.3392 | 38.45 | 2 | 106.6 | 5.1 | 73.8 | 41.0 |
| 2 1 5 | 2.3382 | 38.47 | 2 | 66.5 | 2.0 | 49.3 | 18.3 |
| 2 2 −2 | 2.3335 | 38.55 | 2 | 45.3 | 0.9 | 35.0 | 9.2 |
| 2 −1 4 | 2.3266 | 38.67 | 2 | 201.3 | 17.9 | 73.6 | 40.4 |
| −2 1 3 | 2.3007 | 39.12 | 2 | 46.4 | 0.9 | 51.5 | 19.4 |
| 1 2 5 | 2.2889 | 39.33 | 2 | 153.9 | 10.1 | 10.4 | 0.8 |
| 2 2 4 | 2.2882 | 39.34 | 2 | 31.8 | 0.4 | 47.7 | 16.5 |
| 0 3 0 | 2.2710 | 39.66 | 2 | 51.7 | 1.1 | 66.1 | 31.2 |
| 2 0 −4 | 2.2546 | 39.96 | 2 | 102.8 | 4.3 | 41.8 | 12.3 |
| 1 3 2 | 2.2325 | 40.37 | 2 | 66.2 | 1.8 | 53.1 | 19.5 |
| 0 3 −1 | 2.2248 | 40.51 | 2 | 48.9 | 1.0 | 36.0 | 8.9 |
| 3 0 0 | 2.2145 | 40.71 | 2 | 18.9 | 0.1 | 40.6 | 11.2 |
| 1 3 −1 | 2.2080 | 40.84 | 2 | 102.2 | 4.1 | 57.7 | 22.5 |
| 0 1 −6 | 2.1982 | 41.03 | 2 | 67.2 | 1.7 | 49.5 | 16.4 |
| 0 3 2 | 2.1953 | 41.08 | 2 | 41.3 | 0.7 | 52.2 | 18.2 |
| −1 2 4 | 2.1899 | 41.19 | 2 | 102.6 | 4.0 | 37.2 | 9.2 |
| 3 0 −1 | 2.1377 | 42.24 | 2 | 158.1 | 9.1 | 74.5 | 35.3 |
| 3 0 3 | 2.1374 | 42.25 | 2 | 105.6 | 4.0 | 82.1 | 42.9 |
| 1 3 3 | 2.1366 | 42.26 | 2 | 70.7 | 1.8 | 38.1 | 9.3 |
| 0 2 −5 | 2.1269 | 42.47 | 2 | 196.8 | 13.9 | 67.2 | 28.5 |
| 2 −1 5 | 2.1132 | 42.76 | 2 | 167.8 | 9.9 | 44.4 | 12.3 |
| −2 1 4 | 2.0882 | 43.29 | 2 | 118.2 | 4.8 | 45.3 | 12.5 |
| 3 2 1 | 2.0530 | 44.08 | 2 | 118.9 | 4.7 | 47.9 | 13.6 |
| 1 2 6 | 2.0405 | 44.36 | 2 | 98.7 | 3.2 | 46.8 | 12.8 |
| 1 1 −6 | 2.0334 | 44.52 | 2 | 70.2 | 1.6 | 59.2 | 20.3 |
| 1 −2 5 | 2.0311 | 44.58 | 2 | 26.2 | 0.2 | 40.2 | 9.3 |
| 0 0 7 | 2.0254 | 44.71 | 2 | 107.5 | 3.7 | 49.8 | 14.3 |
| 3 2 0 | 2.0231 | 44.76 | 2 | 134.1 | 5.7 | 56.5 | 18.3 |
| 3 −1 1 | 2.0226 | 44.77 | 2 | 237.8 | 18.0 | 71.8 | 29.6 |
| −1 1 6 | 2.0224 | 44.78 | 2 | 85.4 | 2.3 | 38.3 | 8.5 |
| 1 3 4 | 2.0105 | 45.06 | 2 | 184.4 | 10.7 | 35.9 | 7.3 |
| 3 −1 2 | 1.9981 | 45.35 | 2 | 19.4 | 0.1 | 39.7 | 8.8 |
| 0 2 6 | 1.9895 | 45.56 | 2 | 116.6 | 4.2 | 60.2 | 20.2 |
| 3 2 3 | 1.9882 | 45.59 | 2 | 154.9 | 7.3 | 54.7 | 16.7 |
| −1 2 5 | 1.9822 | 45.74 | 2 | 23.8 | 0.2 | 44.2 | 10.8 |
| 1 3 −3 | 1.9694 | 46.05 | 2 | 165.2 | 8.1 | 52.2 | 14.9 |
| 3 −1 3 | 1.9372 | 46.86 | 2 | 165.3 | 7.8 | 42.3 | 9.5 |
| 2 3 −2 | 1.8959 | 47.95 | 2 | 73.0 | 1.5 | 48.5 | 12.0 |
| 2 3 4 | 1.8924 | 48.04 | 2 | 169.0 | 7.7 | 50.9 | 13.2 |
| −1 3 3 | 1.8742 | 48.54 | 2 | 124.8 | 4.1 | 51.7 | 13.4 |
| −3 1 2 | 1.8698 | 48.66 | 2 | 198.2 | 10.4 | 51.7 | 13.3 |
| 1 0 −7 | 1.8582 | 48.98 | 2 | 187.8 | 9.2 | 52.8 | 13.7 |
| 2 −2 5 | 1.7987 | 50.71 | 2 | 103.3 | 2.6 | 43.9 | 9.0 |
| −1 2 6 | 1.7948 | 50.83 | 2 | 217.0 | 11.2 | 74.9 | 26.0 |
| 2 3 −3 | 1.7878 | 51.04 | 2 | 182.1 | 7.8 | 56.3 | 14.6 |
| 1 0 8 | 1.7830 | 51.19 | 2 | 129.3 | 3.9 | 44.1 | 8.9 |
| 0 0 8 | 1.7722 | 51.53 | 2 | 155.7 | 5.6 | 58.1 | 15.3 |
| 3 3 0 | 1.7430 | 52.46 | 2 | 99.7 | 2.2 | 46.3 | 9.4 |
| 0 1 8 | 1.7368 | 52.66 | 2 | 177.0 | 6.9 | 44.4 | 8.6 |
| 3 3 3 | 1.7286 | 52.93 | 2 | 166.5 | 6.0 | 67.8 | 19.9 |
| 3 −2 0 | 1.7255 | 53.03 | 2 | 195.0 | 8.2 | 77.8 | 26.2 |
| 1 4 0 | 1.7230 | 53.11 | 2 | 298.6 | 19.3 | 94.3 | 38.3 |
| 4 1 2 | 1.7029 | 53.79 | 2 | 174.7 | 6.4 | 64.2 | 17.4 |
| 1 −1 8 | 1.6852 | 54.40 | 2 | 176.0 | 6.3 | 62.5 | 16.2 |
| 0 4 −1 | 1.6810 | 54.55 | 2 | 131.9 | 3.5 | 47.1 | 9.2 |
| 4 1 3 | 1.6773 | 54.68 | 2 | 138.4 | 3.9 | 48.9 | 9.8 |
| 4 0 2 | 1.6762 | 54.72 | 2 | 164.8 | 5.5 | 46.0 | 8.7 |
| 0 4 2 | 1.6755 | 54.74 | 2 | 168.4 | 5.7 | 45.9 | 8.6 |
| 3 3 4 | 1.6750 | 54.76 | 2 | 121.1 | 3.0 | 47.6 | 9.3 |
| 1 0 −8 | 1.6495 | 55.68 | 2 | 120.5 | 2.8 | 57.8 | 13.4 |
| 4 1 −1 | 1.6377 | 56.11 | 2 | 263.0 | 13.2 | 81.6 | 26.3 |
| 3 −2 4 | 1.6135 | 57.03 | 2 | 165.5 | 5.0 | 61.7 | 14.7 |
| −2 3 3 | 1.6106 | 57.14 | 2 | 156.7 | 4.5 | 64.8 | 16.1 |
| 1 4 4 | 1.6088 | 57.22 | 2 | 188.0 | 6.4 | 88.0 | 29.6 |
| 3 3 5 | 1.6052 | 57.35 | 2 | 170.4 | 5.3 | 50.3 | 9.7 |
| 2 −1 8 | 1.5787 | 58.41 | 2 | 222.0 | 8.6 | 85.5 | 27.2 |
| 1 4 −3 | 1.5730 | 58.64 | 2 | 129.7 | 2.9 | 52.1 | 10.0 |
| 1 −1 9 | 1.5172 | 61.02 | 2 | 104.2 | 1.7 | 49.2 | 8.4 |
| 4 1 −3 | 1.5055 | 61.55 | 2 | 82.1 | 1.0 | 53.4 | 9.8 |
| 1 4 −4 | 1.4965 | 61.96 | 2 | 162.2 | 4.0 | 77.3 | 20.3 |
| 1 2 9 | 1.4944 | 62.06 | 2 | 123.2 | 2.3 | 59.1 | 11.8 |
| 0 2 9 | 1.4583 | 63.77 | 2 | 147.3 | 3.1 | 59.7 | 11.6 |
| 3 −3 2 | 1.4543 | 63.97 | 2 | 154.2 | 3.4 | 77.7 | 19.5 |
| −3 3 1 | 1.4461 | 64.37 | 2 | 179.7 | 4.5 | 94.7 | 28.8 |
| 1 −3 7 | 1.4402 | 64.67 | 2 | 172.4 | 4.1 | 55.4 | 9.8 |
| 2 4 6 | 1.4309 | 65.14 | 2 | 78.2 | 0.8 | 62.3 | 12.3 |
| −2 1 8 | 1.4280 | 65.29 | 2 | 66.6 | 0.6 | 53.8 | 9.1 |
| 3 −3 3 | 1.4273 | 65.33 | 2 | 78.7 | 0.8 | 51.8 | 8.4 |
| 3 −1 8 | 1.4204 | 65.68 | 2 | 160.3 | 3.5 | 76.1 | 18.1 |
| 1 4 −5 | 1.4159 | 65.92 | 2 | 175.3 | 4.1 | 86.8 | 23.4 |
| −2 4 1 | 1.4089 | 66.29 | 2 | 157.9 | 3.3 | 70.7 | 15.4 |
| 4 3 5 | 1.4041 | 66.54 | 2 | 133.5 | 2.3 | 70.8 | 15.4 |
| 1 −2 9 | 1.3919 | 67.20 | 2 | 65.7 | 0.6 | 57.0 | 9.8 |
| 4 3 −2 | 1.3900 | 67.31 | 2 | 198.3 | 5.0 | 82.1 | 20.3 |
| 1 3 9 | 1.3628 | 68.84 | 2 | 141.2 | 2.4 | 63.4 | 11.7 |
| 3 3 8 | 1.3573 | 69.16 | 2 | 162.0 | 3.2 | 77.0 | 17.2 |
| 4 1 −5 | 1.3491 | 69.64 | 2 | 141.0 | 2.4 | 62.8 | 11.4 |
| 2 −3 7 | 1.3487 | 69.66 | 2 | 163.1 | 3.2 | 58.8 | 10.0 |
| 1 0 −10 | 1.3444 | 69.91 | 2 | 76.1 | 0.7 | 81.2 | 18.9 |

### Limits

As a test, six supercells were drawn from the harmonic phonons' own distribution of displacements, with zero-point motion. This is the rms force that the harmonic constants miss in them, as a share of the whole, at the first of 100, 300 and 600 K where it passes 40%. The test's supercell is smaller than the phonons', and has harmonic constants of its own. A large share need not shift an element's mean frequency much.

| T (K) | All atoms of S37 | O | Sr | Mo | Sn |
| --- | --- | --- | --- | --- | --- |
| 600 | 48% | 55% | 48% | 39% | 38% |

Texture, absorption, anomalous scattering and diffuse scattering are left out. With the force constants interpolated between the supercell's own wave vectors, S37 has imaginary modes down to 0.25i THz, which are left out of any sum that meets them. At q = (0, 1/10, 1/10) in the conventional cell's reciprocal axes, interpolation gives 0.25i THz, and a supercell that holds that wave vector gives 0.33 THz. So that mode is an artefact of the interpolation. In S37 48% of the rms force at 600 K isn't harmonic, so its values at that temperature and above are rough. No separate long-range electric term is added to the phonons, so the splitting of longitudinal from transverse optical modes is missing at Γ and rough near it.

## Local structure and the atoms' vibrations of polymorph S37

The phonons here are calculated in the learned interatomic potential that was used for the structure search.

Total scattering and X-ray absorption fine structure see distances between atoms, blurred by vibration. Neighbours tend to move together, so the blur is less than their separate motions would give. For two atoms joined by the unit vector d, the mean square relative displacement is σ² = d·U₁·d + d·U₂·d − 2⟨(d·u₁)(d·u₂)⟩, where U is an atom's own mean square displacement and the last term is summed over all the phonons with their phases.

### Polymorph S37

The phonons are the learned potential's, from a supercell of 2440 atoms and a mesh of 10×10×4 wave vectors. Distances are those of its static structure, with no thermal expansion.

#### Near contacts

Each row is a set of contacts that symmetry makes equal, in the first shell of its two elements. Two elements are listed if their shortest distance is within 1.25 times the larger of their nearest-neighbour distances. A shell ends at the widest gap in their distances that begins within 1.35 times the shortest. σ² is in Å². The last column is the share of the two atoms' separate motion at 300 K that their moving together removes.

| Pair | Length (Å) | In the primitive cell | σ² at 20 K | σ² at 100 K | σ² at 200 K | σ² at 300 K | σ² at 450 K | σ² at 600 K | Correlation |
| --- | --- | --- | --- | --- | --- | --- | --- | --- | --- |
| Sr–O | 2.441 | 1 | 0.0034 | 0.0038 | 0.0051 | 0.0066 | 0.0093 | 0.0120 | 77% |
| Sr–O | 2.451 | 1 | 0.0035 | 0.0040 | 0.0056 | 0.0076 | 0.0107 | 0.0139 | 76% |
| Sr–O | 2.459 | 1 | 0.0036 | 0.0039 | 0.0052 | 0.0069 | 0.0096 | 0.0125 | 67% |
| Sr–O | 2.462 | 1 | 0.0034 | 0.0039 | 0.0055 | 0.0073 | 0.0103 | 0.0134 | 80% |
| Sr–O | 2.470 | 1 | 0.0036 | 0.0041 | 0.0055 | 0.0073 | 0.0102 | 0.0132 | 65% |
| Sr–O | 2.478 | 1 | 0.0038 | 0.0043 | 0.0059 | 0.0079 | 0.0111 | 0.0145 | 76% |
| Sr–O | 2.494 | 1 | 0.0033 | 0.0039 | 0.0055 | 0.0075 | 0.0105 | 0.0137 | 63% |
| Sr–O | 2.499 | 1 | 0.0039 | 0.0046 | 0.0064 | 0.0086 | 0.0121 | 0.0158 | 77% |
| Sr–O | 2.500 | 1 | 0.0039 | 0.0048 | 0.0071 | 0.0097 | 0.0139 | 0.0182 | 81% |
| Sr–O | 2.504 | 1 | 0.0035 | 0.0041 | 0.0057 | 0.0077 | 0.0109 | 0.0142 | 63% |
| Sr–O | 2.506 | 1 | 0.0039 | 0.0046 | 0.0066 | 0.0090 | 0.0128 | 0.0167 | 71% |
| Sr–O | 2.514 | 1 | 0.0040 | 0.0048 | 0.0068 | 0.0092 | 0.0131 | 0.0171 | 75% |
| Sr–O | 2.517 | 1 | 0.0042 | 0.0051 | 0.0073 | 0.0099 | 0.0141 | 0.0184 | 79% |
| Sr–O | 2.530 | 1 | 0.0046 | 0.0058 | 0.0086 | 0.0119 | 0.0172 | 0.0225 | 73% |
| Sr–O | 2.538 | 1 | 0.0041 | 0.0050 | 0.0074 | 0.0102 | 0.0146 | 0.0192 | 70% |
| Sr–O | 2.546 | 1 | 0.0039 | 0.0050 | 0.0076 | 0.0106 | 0.0152 | 0.0199 | 64% |
| Sr–O | 2.550 | 1 | 0.0045 | 0.0055 | 0.0080 | 0.0110 | 0.0157 | 0.0206 | 75% |
| Sr–O | 2.570 | 1 | 0.0041 | 0.0054 | 0.0084 | 0.0117 | 0.0168 | 0.0220 | 54% |
| Mo–O | 1.717 | 1 | 0.0013 | 0.0013 | 0.0013 | 0.0014 | 0.0015 | 0.0017 | 96% |
| Mo–O | 1.718 | 1 | 0.0013 | 0.0013 | 0.0013 | 0.0014 | 0.0015 | 0.0017 | 95% |
| Mo–O | 1.720 | 1 | 0.0013 | 0.0013 | 0.0013 | 0.0014 | 0.0015 | 0.0017 | 95% |
| Mo–O | 1.722 | 1 | 0.0013 | 0.0013 | 0.0013 | 0.0014 | 0.0015 | 0.0017 | 96% |
| Mo–O | 1.726 | 1 | 0.0013 | 0.0013 | 0.0014 | 0.0014 | 0.0015 | 0.0017 | 95% |
| Mo–O | 1.728 | 1 | 0.0013 | 0.0013 | 0.0014 | 0.0014 | 0.0015 | 0.0018 | 96% |
| Mo–O | 1.728 | 1 | 0.0013 | 0.0013 | 0.0014 | 0.0014 | 0.0015 | 0.0017 | 95% |
| Mo–O | 1.731 | 1 | 0.0014 | 0.0014 | 0.0014 | 0.0014 | 0.0015 | 0.0017 | 95% |
| Mo–O | 1.732 | 1 | 0.0013 | 0.0014 | 0.0014 | 0.0014 | 0.0015 | 0.0017 | 96% |
| Mo–O | 1.732 | 1 | 0.0014 | 0.0014 | 0.0014 | 0.0014 | 0.0015 | 0.0017 | 96% |
| Mo–O | 1.732 | 1 | 0.0014 | 0.0014 | 0.0014 | 0.0014 | 0.0016 | 0.0018 | 95% |
| Mo–O | 1.735 | 1 | 0.0014 | 0.0014 | 0.0014 | 0.0014 | 0.0016 | 0.0018 | 96% |
| Mo–O | 1.752 | 1 | 0.0014 | 0.0014 | 0.0014 | 0.0015 | 0.0017 | 0.0019 | 93% |
| Mo–O | 1.754 | 1 | 0.0014 | 0.0014 | 0.0015 | 0.0015 | 0.0017 | 0.0020 | 94% |
| Mo–O | 1.776 | 1 | 0.0015 | 0.0015 | 0.0015 | 0.0016 | 0.0018 | 0.0020 | 91% |
| Mo–O | 1.777 | 1 | 0.0015 | 0.0015 | 0.0015 | 0.0016 | 0.0018 | 0.0020 | 91% |
| Mo–O | 1.787 | 1 | 0.0014 | 0.0015 | 0.0015 | 0.0016 | 0.0018 | 0.0021 | 93% |
| Mo–O | 1.796 | 1 | 0.0014 | 0.0014 | 0.0015 | 0.0016 | 0.0018 | 0.0021 | 93% |
| Mo–O | 1.797 | 1 | 0.0015 | 0.0015 | 0.0016 | 0.0016 | 0.0019 | 0.0022 | 93% |
| Mo–O | 1.799 | 1 | 0.0014 | 0.0015 | 0.0015 | 0.0016 | 0.0018 | 0.0021 | 94% |
| Mo–O | 1.803 | 1 | 0.0015 | 0.0015 | 0.0016 | 0.0017 | 0.0019 | 0.0022 | 93% |
| Mo–O | 1.806 | 1 | 0.0015 | 0.0015 | 0.0016 | 0.0017 | 0.0019 | 0.0022 | 93% |
| Mo–O | 1.808 | 1 | 0.0015 | 0.0015 | 0.0016 | 0.0017 | 0.0019 | 0.0022 | 90% |
| Mo–O | 1.810 | 1 | 0.0016 | 0.0016 | 0.0016 | 0.0017 | 0.0020 | 0.0023 | 94% |
| Mo–O | 1.811 | 1 | 0.0016 | 0.0016 | 0.0016 | 0.0017 | 0.0020 | 0.0023 | 93% |
| Mo–O | 1.811 | 1 | 0.0015 | 0.0016 | 0.0016 | 0.0017 | 0.0019 | 0.0022 | 89% |
| Mo–O | 1.827 | 1 | 0.0016 | 0.0017 | 0.0017 | 0.0019 | 0.0022 | 0.0026 | 90% |
| Mo–O | 1.828 | 1 | 0.0016 | 0.0017 | 0.0017 | 0.0019 | 0.0022 | 0.0026 | 89% |
| Sn–O | 2.002 | 1 | 0.0019 | 0.0020 | 0.0023 | 0.0027 | 0.0034 | 0.0042 | 88% |
| Sn–O | 2.004 | 1 | 0.0019 | 0.0020 | 0.0023 | 0.0027 | 0.0034 | 0.0043 | 88% |
| Sn–O | 2.022 | 1 | 0.0022 | 0.0022 | 0.0025 | 0.0028 | 0.0036 | 0.0045 | 84% |
| Sn–O | 2.027 | 1 | 0.0022 | 0.0022 | 0.0025 | 0.0029 | 0.0038 | 0.0047 | 86% |
| Sn–O | 2.034 | 1 | 0.0022 | 0.0023 | 0.0026 | 0.0030 | 0.0039 | 0.0049 | 86% |
| Sn–O | 2.036 | 1 | 0.0022 | 0.0023 | 0.0026 | 0.0030 | 0.0039 | 0.0049 | 83% |
| Sn–O | 2.037 | 1 | 0.0022 | 0.0023 | 0.0026 | 0.0030 | 0.0039 | 0.0049 | 82% |
| Sn–O | 2.040 | 1 | 0.0023 | 0.0024 | 0.0026 | 0.0031 | 0.0040 | 0.0050 | 83% |
| Sn–O | 2.040 | 1 | 0.0023 | 0.0023 | 0.0026 | 0.0031 | 0.0040 | 0.0050 | 81% |
| Sn–O | 2.041 | 1 | 0.0021 | 0.0022 | 0.0026 | 0.0032 | 0.0041 | 0.0052 | 82% |
| Sn–O | 2.044 | 1 | 0.0021 | 0.0022 | 0.0027 | 0.0032 | 0.0042 | 0.0053 | 82% |
| Sn–O | 2.047 | 1 | 0.0023 | 0.0023 | 0.0027 | 0.0032 | 0.0041 | 0.0051 | 80% |

Where a shell is narrow, a measurement sees its thermal σ² and the static variance of its lengths added together. By kind, and split at any gap of over 0.2 Å, these are:

| Pair | Contacts in the primitive cell | Mean length (Å) | Static variance (Å²) | Thermal σ² at 20 K (Å²) | At 300 K | Range of lengths (Å) | Range of σ² at 300 K |
| --- | --- | --- | --- | --- | --- | --- | --- |
| Sr–O | 18 | 2.502 | 0.0013 | 0.0038 | 0.0089 | 2.441 to 2.570 | 0.0066 to 0.0119 |
| Mo–O | 28 | 1.767 | 0.0015 | 0.0014 | 0.0015 | 1.717 to 1.828 | 0.0014 to 0.0019 |
| Sn–O | 12 | 2.031 | 0.0002 | 0.0022 | 0.0030 | 2.002 to 2.047 | 0.0027 to 0.0032 |

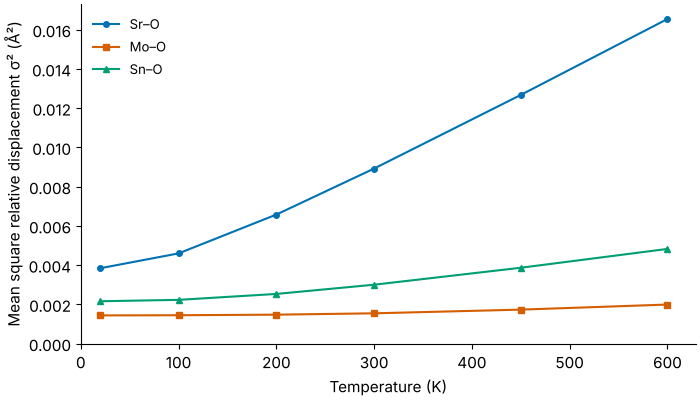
The mean σ² of each kind of near contact in S37. A stiff bond has a small value that rises slowly.

#### Pair distribution

Every pair within 13.5 Å adds a Gaussian of variance σ² at its distance. With ρᵢⱼ(r) the pairs of two elements per Å and per atom, each counted from both of its atoms, ρ the atoms per Å³ and w an element's weight, G(r) = Σ wᵢ·wⱼ·ρᵢⱼ(r)/(⟨w⟩²·r) − 4πr·ρ. Here ρ = 1/16.791. For X-rays w is taken as the atomic number, and for neutrons it is the natural element's scattering length in pymatgen's table. At 300 K, in 1/Å²:

| r (Å) | X-rays | neutrons |
| --- | --- | --- |
| 1.20 | −0.90 | −0.90 |
| 1.30 | −0.97 | −0.97 |
| 1.40 | −1.05 | −1.05 |
| 1.50 | −1.12 | −1.12 |
| 1.60 | −1.18 | −1.18 |
| 1.70 | 2.11 | 2.28 |
| 1.80 | 3.04 | 3.27 |
| 1.90 | −0.96 | −0.98 |
| 2.00 | 0.68 | 0.29 |
| 2.10 | −0.43 | −0.63 |
| 2.20 | −1.61 | −1.61 |
| 2.30 | −1.55 | −1.51 |
| 2.40 | −0.94 | −0.75 |
| 2.50 | −0.55 | −0.22 |
| 2.60 | −1.13 | −0.69 |
| 2.70 | −1.46 | −0.21 |
| 2.80 | −1.21 | 1.58 |
| 2.90 | −1.03 | 2.43 |
| 3.00 | −1.32 | 1.14 |
| 3.10 | −1.68 | −0.41 |
| 3.20 | −1.86 | −0.97 |
| 3.30 | −1.85 | −1.11 |
| 3.40 | −1.12 | −1.00 |
| 3.50 | 0.64 | −0.62 |
| 3.60 | 1.77 | −0.33 |
| 3.70 | 1.70 | −0.25 |
| 3.80 | 2.37 | −0.02 |
| 3.90 | 1.77 | 0.04 |
| 4.00 | 1.86 | 0.39 |
| 4.10 | 1.94 | 0.53 |
| 4.20 | 1.51 | 0.29 |
| 4.30 | 0.82 | 0.14 |
| 4.40 | 0.22 | 0.09 |
| 4.50 | −0.05 | 0.14 |
| 4.60 | −0.02 | 0.22 |
| 4.70 | −0.12 | 0.14 |
| 4.80 | −0.37 | 0.10 |
| 4.90 | −0.59 | 0.14 |
| 5.00 | −0.86 | −0.03 |
| 5.10 | −0.69 | −0.01 |
| 5.20 | −0.14 | 0.30 |
| 5.30 | 0.15 | 0.57 |
| 5.40 | −0.07 | 0.58 |
| 5.50 | −0.22 | 0.42 |
| 5.60 | −0.18 | 0.19 |
| 5.70 | −0.44 | −0.06 |
| 5.80 | −0.88 | −0.29 |
| 5.90 | −1.11 | −0.52 |
| 6.00 | −1.08 | −0.71 |
| 6.10 | −0.88 | −0.86 |
| 6.20 | −0.52 | −0.81 |
| 6.30 | −0.05 | −0.58 |
| 6.40 | 0.27 | −0.35 |
| 6.50 | −0.04 | −0.32 |
| 6.60 | −0.27 | −0.27 |
| 6.70 | 0.35 | 0.07 |
| 6.80 | 1.67 | 0.65 |
| 6.90 | 2.37 | 0.98 |
| 7.00 | 1.11 | 0.65 |
| 7.10 | 0.00 | 0.29 |
| 7.20 | −0.17 | 0.22 |
| 7.30 | 0.10 | 0.29 |
| 7.40 | 0.51 | 0.37 |
| 7.50 | 0.58 | 0.36 |
| 7.60 | 0.26 | 0.22 |
| 7.70 | −0.05 | 0.03 |
| 7.80 | −0.17 | −0.11 |
| 7.90 | −0.21 | −0.18 |
| 8.00 | −0.23 | −0.14 |

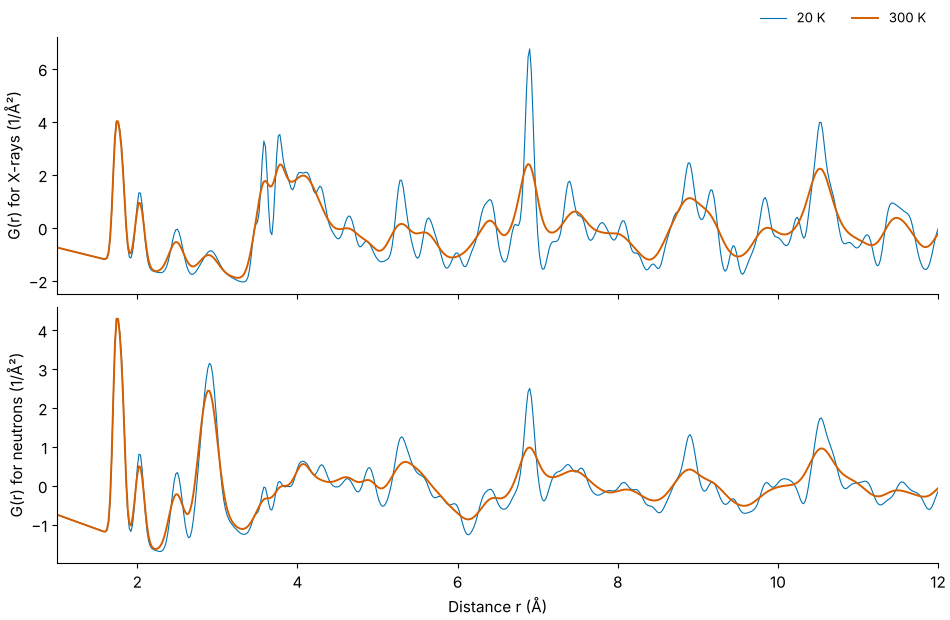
The reduced pair distribution function of S37 at 20 and 300 K, weighted for X-rays and for neutrons. The peaks' widths come from harmonic vibration alone, with no instrument's blur.

#### Kinetic energies and isotopes

An atom's kinetic energy K is half of its share of every mode's energy, and its mean force constant is its mass times its mean square angular frequency. K exceeds the classical 3kT/2 by an amount that, when hot, goes as the force constant over the mass, so among one element's sites the stiffest draws the heavy isotopes most. Modes too soft to count elsewhere are given their classical energy here. For a nominal isotope one unit heavier than the element's mean mass m, whether or not it has one, ln β = (K/kT − 3/2)/(m + 1), to first order in the mass. For the first site below at 300 K that is (56.294/25.852 − 1.5)/(16.00 + 1) = 39.86×10⁻³. Between two phases at equilibrium the difference of their 1000 ln β is the vibrational part of the fractionation, per thousand. In the heaviest elements the nucleus's size matters more.

| Element | Atoms | Nearest neighbour (Å) | K at 20 K (meV) | K at 300 K | K at 600 K | Force constant (N/m) | 1000 ln β at 300 K | At 600 K |
| --- | --- | --- | --- | --- | --- | --- | --- | --- |
| O | 1 | 1.811 | 42.174 | 56.294 | 87.491 | 266 | 39.86 | 11.30 |
| O | 1 | 1.720 | 40.372 | 56.662 | 88.041 | 285 | 40.70 | 11.93 |
| O | 1 | 1.799 | 40.580 | 56.453 | 87.822 | 278 | 40.22 | 11.68 |
| O | 1 | 1.752 | 40.490 | 55.769 | 87.320 | 263 | 38.66 | 11.11 |
| O | 1 | 1.722 | 40.570 | 56.614 | 87.967 | 283 | 40.59 | 11.84 |
| O | 1 | 1.732 | 40.417 | 56.431 | 87.820 | 278 | 40.17 | 11.68 |
| O | 1 | 1.735 | 40.247 | 56.178 | 87.642 | 273 | 39.60 | 11.48 |
| O | 1 | 1.777 | 40.823 | 55.464 | 87.023 | 253 | 37.97 | 10.77 |
| O | 1 | 1.776 | 40.490 | 55.277 | 86.921 | 251 | 37.54 | 10.66 |
| O | 1 | 1.803 | 42.420 | 56.502 | 87.648 | 270 | 40.33 | 11.48 |
| O | 1 | 1.806 | 42.079 | 56.396 | 87.575 | 268 | 40.09 | 11.40 |
| O | 1 | 1.827 | 42.263 | 56.090 | 87.301 | 260 | 39.39 | 11.09 |
| O | 1 | 1.754 | 40.703 | 55.770 | 87.295 | 262 | 38.66 | 11.08 |
| O | 1 | 1.808 | 41.693 | 56.236 | 87.497 | 266 | 39.73 | 11.31 |
| O | 1 | 1.718 | 40.463 | 56.901 | 88.197 | 290 | 41.24 | 12.11 |
| O | 1 | 1.810 | 41.689 | 55.975 | 87.302 | 261 | 39.13 | 11.09 |
| O | 1 | 1.731 | 39.101 | 55.767 | 87.453 | 268 | 38.66 | 11.26 |
| O | 1 | 1.732 | 39.026 | 55.761 | 87.442 | 268 | 38.64 | 11.25 |
| O | 1 | 1.717 | 41.274 | 57.067 | 88.251 | 291 | 41.62 | 12.17 |
| O | 1 | 1.796 | 40.510 | 56.599 | 87.937 | 281 | 40.55 | 11.81 |
| O | 1 | 1.728 | 39.659 | 56.360 | 87.834 | 279 | 40.01 | 11.69 |
| O | 1 | 1.828 | 42.123 | 55.714 | 87.041 | 252 | 38.54 | 10.79 |
| O | 1 | 1.797 | 40.815 | 56.095 | 87.516 | 268 | 39.41 | 11.33 |
| O | 1 | 1.728 | 40.131 | 56.390 | 87.833 | 279 | 40.08 | 11.69 |
| O | 1 | 1.811 | 41.561 | 55.962 | 87.309 | 261 | 39.10 | 11.10 |
| O | 1 | 1.732 | 39.496 | 55.861 | 87.482 | 269 | 38.87 | 11.29 |
| O | 1 | 1.787 | 40.709 | 56.312 | 87.711 | 274 | 39.90 | 11.55 |
| O | 1 | 1.726 | 40.547 | 56.475 | 87.869 | 280 | 40.27 | 11.73 |
| Sr | 1 | 2.441 | 12.602 | 40.473 | 78.418 | 121 | 0.74 | 0.19 |
| Sr | 1 | 2.459 | 12.349 | 40.402 | 78.381 | 115 | 0.71 | 0.18 |
| Sr | 1 | 2.451 | 11.462 | 40.160 | 78.258 | 98 | 0.60 | 0.15 |
| Mo | 1 | 1.720 | 27.479 | 49.395 | 83.645 | 982 | 4.24 | 1.21 |
| Mo | 1 | 1.732 | 27.579 | 49.369 | 83.624 | 978 | 4.23 | 1.21 |
| Mo | 1 | 1.717 | 27.476 | 49.486 | 83.710 | 993 | 4.27 | 1.23 |
| Mo | 1 | 1.726 | 27.433 | 49.284 | 83.573 | 970 | 4.19 | 1.20 |
| Mo | 1 | 1.718 | 27.452 | 49.394 | 83.643 | 982 | 4.24 | 1.21 |
| Mo | 1 | 1.735 | 27.529 | 49.341 | 83.606 | 975 | 4.21 | 1.21 |
| Mo | 1 | 1.722 | 27.373 | 49.265 | 83.563 | 968 | 4.18 | 1.20 |
| Sn | 1 | 2.002 | 19.635 | 43.118 | 79.820 | 433 | 1.40 | 0.37 |
| Sn | 1 | 2.004 | 19.391 | 42.991 | 79.750 | 419 | 1.36 | 0.35 |

### Limits

As a test, six supercells were drawn from the harmonic phonons' own distribution of displacements, with zero-point motion. This is the rms force that the harmonic constants miss in them, as a share of the whole, at the first of 100, 300 and 600 K where it passes 40%. The test's supercell is smaller than the phonons', and has harmonic constants of its own. A large share need not shift an element's mean frequency much.

| T (K) | All atoms of S37 | O | Sr | Mo | Sn |
| --- | --- | --- | --- | --- | --- |
| 600 | 48% | 55% | 48% | 39% | 38% |

The motion is harmonic, so the peaks are symmetric. These values have no error bar of their own. With the force constants interpolated between the supercell's own wave vectors, S37 has imaginary modes down to 0.25i THz, which are left out of any sum that meets them. At q = (0, 1/10, 1/10) in the conventional cell's reciprocal axes, interpolation gives 0.25i THz, and a supercell that holds that wave vector gives 0.33 THz. So that mode is an artefact of the interpolation. In S37 48% of the rms force at 600 K isn't harmonic, so its values at that temperature and above are rough. No separate long-range electric term is added to the phonons, so the splitting of longitudinal from transverse optical modes is missing at Γ and rough near it.

## Optical properties of Sr3Sn2Mo7O28 in polymorph S37

It is one ordered structure, in space group P1.

#### Set-up

The cell has 40 atoms, and these vectors in Å, which fix the axes x, y and z and all fractional coordinates: a₁ = (6.8613, 0.0327, -0.0231); a₂ = (1.1748, 6.8241, 0.0307); a₃ = (2.6390, 0.4598, 14.1770). The ground state is that of r²SCAN+rVV10 in VASP, at 600 eV on a 3×3×2 mesh, with 324 valence electrons.

```
       N       E                     dE             d eps       ncg     rms          rms(c)
DAV:   1    -0.547997301431E+03   -0.54800E+03   -0.82770E+00  7616   0.238E+01    0.165E+01
DAV:   2    -0.547975292194E+03    0.22009E-01   -0.64800E-01  7736   0.718E+00    0.889E+00
DAV:   3    -0.547971084501E+03    0.42077E-02   -0.18499E-01  7500   0.503E+00    0.922E-01
DAV:   4    -0.547961772493E+03    0.93120E-02   -0.48867E-02  7656   0.171E+00    0.720E-01
DAV:   5    -0.547962421045E+03   -0.64855E-03   -0.73212E-03  7680   0.502E-01    0.634E-01
DAV:   6    -0.547962356755E+03    0.64290E-04   -0.12648E-03  7512   0.330E-01    0.420E-01
DAV:   7    -0.547962036778E+03    0.31998E-03   -0.17655E-03  7344   0.497E-01    0.148E-01
DAV:   8    -0.547962034036E+03    0.27414E-05   -0.28890E-04  6792   0.100E-01    0.886E-02
DAV:   9    -0.547962020977E+03    0.13060E-04   -0.44532E-05  3738   0.520E-02    0.528E-02
DAV:  10    -0.547962007891E+03    0.13086E-04   -0.26407E-05  3352   0.505E-02    0.116E-02
DAV:  11    -0.547962001377E+03    0.65132E-05   -0.23797E-05  3266   0.610E-02
   1 F= -.54796200E+03 E0= -.54796200E+03  d E =-.182317E-28
```

Its density was then held while many empty bands were found on other meshes. ε₂ is the sum of the squared dipoles of all the vertical transitions at each energy, integrated by tetrahedra, and ε₁ follows from it by the Kramers–Kronig relation. This treats electrons and holes as independent, so it has no excitons, no local fields and no transitions that need a phonon. These are the optical run's main settings.

```
ENCUT = 600
NBANDS = 355
ISMEAR = -5
SIGMA = 0.03
METAGGA = R2SCAN
LUSE_VDW = True
BPARAM = 11.95
CPARAM = 0.0093
ICHARG = 11
LOPTICS = True
OMEGAMAX = 120
NEDOS = 12001
CSHIFT = 1e-06
```

#### Convergence

On the 3×3×1 mesh VASP's real part begins with the static tensor:

```
  frequency dependent      REAL DIELECTRIC FUNCTION (independent particle, no local field effects) density-density
     E(ev)        X           Y           Z          XY          YZ          ZX
    0.000000    3.833225    3.858218    3.864953   -0.039132    0.069076   -0.023493
```

On the 4×4×2 mesh VASP's real part begins with the static tensor:

```
  frequency dependent      REAL DIELECTRIC FUNCTION (independent particle, no local field effects) density-density
     E(ev)        X           Y           Z          XY          YZ          ZX
    0.000000    3.782783    3.807687    3.819108   -0.031659    0.071616   -0.024236
```

| Mesh | Distinct points | Bands | Complete to (eV) | Least direct gap (eV) | ε₁(0) along x | Along y | Along z | Mean |
| --- | --- | --- | --- | --- | --- | --- | --- | --- |
| 3×3×1 | 5 | 360 | 25.84 | 3.949 | 3.833 | 3.858 | 3.865 | 3.852 |
| 4×4×2 | 20 | 368 | 26.28 | 3.948 | 3.783 | 3.808 | 3.819 | 3.803 |

A run is complete up to its top band's lowest level, measured from the valence top. VASP rounds the number of bands up to suit its processors, so two meshes can have unlike numbers. The finer mesh is the one used from here on. As a check, the static limit was also summed directly from the dipoles at the mesh's points, as ε = 1 + (8π e²/V) Σ w r²/ΔE, where r² is the squared dipole as a mean over x, y and z, with e² = 14.400 eV Å, V = 663.56 Å³ and w each point's weight with its spins. That gives 3.801, against 3.803 from VASP. Up to 23 eV, where both runs are complete, this sum is 3.647 on the coarser mesh and 3.647 on the finer. The table shows how this sum and the oscillator strengths build up with the transitions' energy.

| Up to (eV) | ε₁(0) so far | Electrons' worth of strength |
| --- | --- | --- |
| 4 | 1.002 | 0.01 |
| 5 | 1.259 | 2.82 |
| 6 | 1.806 | 10.53 |
| 7 | 2.062 | 15.77 |
| 8 | 2.439 | 25.99 |
| 9 | 2.779 | 37.77 |
| 10 | 2.995 | 47.12 |
| 11 | 3.138 | 54.65 |
| 12 | 3.221 | 59.89 |
| 14 | 3.336 | 69.19 |
| 16 | 3.424 | 78.74 |
| 18 | 3.496 | 88.71 |
| 20 | 3.559 | 99.54 |
| 22 | 3.617 | 111.96 |
| 24 | 3.680 | 127.99 |
| 26 | 3.727 | 141.94 |
| 28 | 3.751 | 150.43 |
| 30 | 3.761 | 154.54 |
| all | 3.801 | 186.16 |

A complete set of bands would give about the cell's 324 electrons, so 138 are missing, all in transitions above 26.28 eV. One electron's strength at the energy ΔE adds (4π e² ħ²/mV)/ΔE² = 2.08 eV²/ΔE² to the static permittivity. So the permittivity here is too low, by at most 138 × 2.08/26.28² = 0.41, and by less as far as those transitions lie higher.

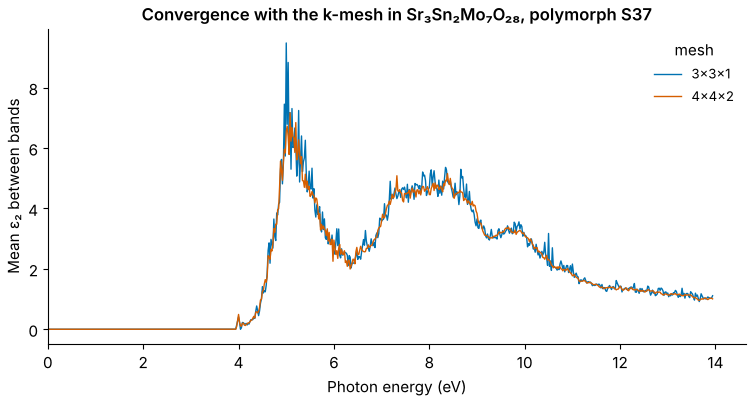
The mean ε₂ of transitions between bands on each k-mesh, as calculated, with no shift and no further smoothing.

#### The gap

The band edges were sought on the finer mesh and in a further run at the held density, at Γ and at the band edges' own points. These are VASP's levels in eV round the gap, where the edges and the least direct gap lie.

```
 k-point     2 :       0.0000    0.5000    0.5000
  band No.  band energies     occupation
    161       0.4222      2.00000
    162       0.6829      2.00000
    163       4.6690      0.00000
    164       4.7915      0.00000
 k-point     1 :       0.5000    0.0000    0.0000
  band No.  band energies     occupation
    161       0.5662      2.00000
    162       0.6212      2.00000
    163       4.5695      0.00000
    164       4.7370      0.00000
```

So r²SCAN+rVV10 has the valence top at (0, 0.5, 0.5) and the conduction bottom at (0.5, 0, 0), and its gap is 4.5695 − 0.6829 = 3.887 eV. The least direct gap is 3.948 eV, at (0.5, 0, 0).

A semilocal functional tends to make gaps too narrow, so the levels were calculated again in the hybrid HSE06. A gap needs fewer k-points than a spectrum does. It was run at 500 eV on a 2×2×1 mesh, with the band edges' own points added at no weight where the mesh lacks them. r²SCAN was run first with the same settings and no rVV10, to give the starting orbitals and a gap to compare with.

```
 k-point     5 :       0.0000    0.5000    0.5000
  band No.  band energies     occupation
    161       0.4362      2.00000
    162       0.6969      2.00000
    163       4.6865      0.00000
    164       4.8086      0.00000
 k-point     2 :       0.5000    0.0000    0.0000
  band No.  band energies     occupation
    161       0.5796      2.00000
    162       0.6359      2.00000
    163       4.5876      0.00000
    164       4.7544      0.00000
```

Its gap is 4.5876 − 0.6969 = 3.891 eV, and its least direct gap among these few points 3.952 eV. The hybrid then took these settings and cycles.

```
ENCUT = 500
NBANDS = 192
GGA = PE
LHFCALC = True
HFSCREEN = 0.20787
PRECFOCK = Fast
```

```
       N       E                     dE             d eps       ncg     rms          rms(c)
DAV:   1    -0.406057319150E+03   -0.40606E+03   -0.55934E+00  3152   0.146E+01    0.645E+00
DAV:   2    -0.406066498814E+03   -0.91797E-02   -0.42178E-01  3680   0.434E+00    0.690E+00
DAV:   3    -0.406045619264E+03    0.20880E-01   -0.71975E-02  3840   0.137E+00    0.605E+00
DAV:   4    -0.406044906035E+03    0.71323E-03   -0.15243E-02  3408   0.605E-01    0.477E+00
DAV:   5    -0.406042613238E+03    0.22928E-02   -0.32400E-03  1888   0.426E-01    0.360E+00
DAV:   6    -0.406042024811E+03    0.58843E-03   -0.26255E-03  1824   0.325E-01    0.272E+00
DAV:   7    -0.406041881987E+03    0.14282E-03   -0.94604E-04  1232   0.362E-01
   1 F= -.40604188E+03 E0= -.40604188E+03  d E =-.624440E-27
```

These are its levels at every point that was run.

```
 k-point     1 :       0.0000    0.0000    0.0000
  band No.  band energies     occupation
    161      -0.2506      2.00000
    162      -0.0769      2.00000
    163       4.9808      0.00000
    164       5.0587      0.00000
 k-point     2 :       0.5000    0.0000    0.0000
  band No.  band energies     occupation
    161      -0.1442      2.00000
    162      -0.0868      2.00000
    163       4.9139      0.00000
    164       5.0907      0.00000
 k-point     3 :       0.0000    0.5000    0.0000
  band No.  band energies     occupation
    161      -0.2904      2.00000
    162      -0.0286      2.00000
    163       5.0389      0.00000
    164       5.1549      0.00000
 k-point     4 :       0.5000    0.5000    0.0000
  band No.  band energies     occupation
    161      -0.1791      2.00000
    162      -0.0622      2.00000
    163       4.9682      0.00000
    164       5.1356      0.00000
 k-point     5 :       0.0000    0.5000    0.5000
  band No.  band energies     occupation
    161      -0.2951      2.00000
    162      -0.0227      2.00000
    163       5.0297      0.00000
    164       5.1607      0.00000
```

The valence top lies at (0, 0.5, 0.5) and the conduction bottom at (0.5, 0, 0), so the gap is 4.9139 − (-0.0227) = 4.937 eV. Among these points the least direct gap is 5.001 eV, at (0.5, 0, 0). At the same settings the hybrid thus changes the gap by +1.046 eV. Those settings, with no rVV10, a lower cutoff and fewer points, take the gap from r²SCAN+rVV10's 3.887 to 3.891 eV, which no error bar here covers. Against the gap of the spectrum's own bands, HSE06's lies 4.9366 − 3.8866 = 1.0500 eV higher. Moving all their empty levels up by that puts their least direct gap at 3.948 + 1.050 = 5.00 eV.

For an error bar both were run again on a 1×1×1 mesh. First r²SCAN, then HSE06:

```
 k-point     2 :       0.0000    0.5000    0.5000
  band No.  band energies     occupation
    161       0.4425      2.00000
    162       0.7025      2.00000
    163       4.6831      0.00000
    164       4.8079      0.00000
 k-point     3 :       0.5000    0.0000    0.0000
  band No.  band energies     occupation
    161       0.5856      2.00000
    162       0.6430      2.00000
    163       4.5904      0.00000
    164       4.7534      0.00000
```

```
 k-point     2 :       0.0000    0.5000    0.5000
  band No.  band energies     occupation
    161      -0.2864      2.00000
    162      -0.0114      2.00000
    163       5.0183      0.00000
    164       5.1528      0.00000
 k-point     3 :       0.5000    0.0000    0.0000
  band No.  band energies     occupation
    161      -0.1311      2.00000
    162      -0.0728      2.00000
    163       4.9096      0.00000
    164       5.0810      0.00000
```

Here the gaps are 4.5904 − 0.7025 = 3.888 eV and 4.9096 − (-0.0114) = 4.921 eV, so the hybrid's change is +1.033 eV. HSE06's gaps on the two meshes differ by |4.9366 − 4.9210| = 0.0156 eV.

Heavy atoms' orbitals make up part of the band edges, so r²SCAN was also run with spinors and spin–orbit coupling, self-consistently on a 2×2×1 mesh with the band edges' own points added. Without the coupling it gave edges that are already printed above. These are the edges with it, where each level holds one electron.

```
 k-point     5 :       0.0000    0.5000    0.5000
  band No.  band energies     occupation
    321       0.4360      1.00000
    322       0.4360      1.00000
    323       0.6968      1.00000
    324       0.6968      1.00000
    325       4.6820      0.00000
    326       4.6822      0.00000
    327       4.8031      0.00000
    328       4.8033      0.00000
 k-point     2 :       0.5000    0.0000    0.0000
  band No.  band energies     occupation
    321       0.5801      1.00000
    322       0.5801      1.00000
    323       0.6361      1.00000
    324       0.6361      1.00000
    325       4.5837      0.00000
    326       4.5837      0.00000
    327       4.7481      0.00000
    328       4.7481      0.00000
```

The gap goes from 4.5876 − 0.6969 = 3.891 eV to 4.5837 − 0.6968 = 3.887 eV, a change of -0.004 eV. Added to HSE06's gap, that gives 4.93 eV. The spectrum below leaves the coupling out.

#### Which transitions are allowed

A transition's oscillator strength along an axis is f = ΔE |r|² / (ħ²/2m), with r the dipole between its two states, read from VASP's file WAVEDER. It is added up over degenerate levels, for one spin. ħ²/2m is 3.810 eV Å². Here and below, physical constants are CODATA's. V1 is the highest filled band and C1 the lowest empty one. Here a transition counts as allowed if f reaches 0.05 along some axis, as forbidden if it stays under 0.001, and as weak in between. These are the lowest at the points of the further run, among those from at most the 11 highest filled bands to at most the 7 lowest empty ones, with r²SCAN+rVV10's own energies.

At (0.5, 0, 0):

| ΔE (eV) | From | To | r² along x, y, z (Å²) | f along x | f along y | f along z | Kind |
| --- | --- | --- | --- | --- | --- | --- | --- |
| 3.948 | V1 (O p 96%) | C1 (Mo d 56%, O p 24% and Sn s 11%) | 0.0009, 0.0009, 0.0037 | 0.0009 | 0.0009 | 0.0038 | weak |
| 4.003 | V2 (O p 95%) | C1 (Mo d 56%, O p 24% and Sn s 11%) | 0.0014, 0.0087, 0.0078 | 0.0015 | 0.0091 | 0.0082 | weak |
| 4.086 | V3 (O p 96%) | C1 (Mo d 56%, O p 24% and Sn s 11%) | 0.0019, 0.0032, 0.0143 | 0.0020 | 0.0034 | 0.0154 | weak |
| 4.116 | V1 (O p 96%) | C2 (Mo d 55%, O p 24% and Sn s 12%) | 0.0010, 0.0000, 0.0055 | 0.0011 | 0.0000 | 0.0059 | weak |
| 4.121 | V4 (O p 96%) | C1 (Mo d 56%, O p 24% and Sn s 11%) | 0.0088, 0.0014, 0.0000 | 0.0095 | 0.0016 | 0.0000 | weak |
| 4.171 | V2 (O p 95%) | C2 (Mo d 55%, O p 24% and Sn s 12%) | 0.0054, 0.0034, 0.0002 | 0.0059 | 0.0037 | 0.0003 | weak |
| 4.228 | V5 (O p 96%) | C1 (Mo d 56%, O p 24% and Sn s 11%) | 0.0012, 0.0030, 0.0269 | 0.0013 | 0.0033 | 0.0298 | weak |
| 4.253 | V3 (O p 96%) | C2 (Mo d 55%, O p 24% and Sn s 12%) | 0.0001, 0.0002, 0.0003 | 0.0001 | 0.0002 | 0.0003 | forbidden |
| 4.288 | V4 (O p 96%) | C2 (Mo d 55%, O p 24% and Sn s 12%) | 0.0001, 0.0000, 0.0049 | 0.0001 | 0.0000 | 0.0055 | weak |
| 4.294 | V6 (O p 95%) | C1 (Mo d 56%, O p 24% and Sn s 11%) | 0.0023, 0.0030, 0.0008 | 0.0026 | 0.0034 | 0.0009 | weak |
| 4.332 | V7 (O p 96%) | C1 (Mo d 56%, O p 24% and Sn s 11%) | 0.0001, 0.0061, 0.0104 | 0.0001 | 0.0069 | 0.0118 | weak |
| 4.347 | V8 (O p 95%) | C1 (Mo d 56%, O p 24% and Sn s 11%) | 0.0002, 0.0004, 0.0179 | 0.0002 | 0.0004 | 0.0204 | weak |

At (0, 0.5, 0.5):

| ΔE (eV) | From | To | r² along x, y, z (Å²) | f along x | f along y | f along z | Kind |
| --- | --- | --- | --- | --- | --- | --- | --- |
| 3.986 | V1 (O p 96%) | C1 (Mo d 58% and O p 25%) | 0.0282, 0.0065, 0.0363 | 0.0295 | 0.0068 | 0.0380 | weak |
| 4.109 | V1 (O p 96%) | C2 (Mo d 59% and O p 26%) | 0.0039, 0.0007, 0.0026 | 0.0042 | 0.0008 | 0.0028 | weak |
| 4.247 | V2 (O p 96%) | C1 (Mo d 58% and O p 25%) | 0.0002, 0.0000, 0.0022 | 0.0002 | 0.0000 | 0.0025 | weak |
| 4.300 | V3 (O p 96%) | C1 (Mo d 58% and O p 25%) | 0.0002, 0.0021, 0.0038 | 0.0003 | 0.0024 | 0.0043 | weak |
| 4.325 | V1 (O p 96%) | C3 (Mo d 67% and O p 25%) | 0.0043, 0.0050, 0.0036 | 0.0049 | 0.0056 | 0.0041 | weak |
| 4.332 | V4 (O p 96%) | C1 (Mo d 58% and O p 25%) | 0.0011, 0.0000, 0.0056 | 0.0013 | 0.0000 | 0.0064 | weak |
| 4.351 | V1 (O p 96%) | C4 (Mo d 68% and O p 26%) | 0.0100, 0.0142, 0.0041 | 0.0114 | 0.0162 | 0.0047 | weak |
| 4.354 | V5 (O p 96%) | C1 (Mo d 58% and O p 25%) | 0.0042, 0.0018, 0.0238 | 0.0048 | 0.0021 | 0.0273 | weak |
| 4.369 | V2 (O p 96%) | C2 (Mo d 59% and O p 26%) | 0.0000, 0.0036, 0.0097 | 0.0000 | 0.0041 | 0.0112 | weak |
| 4.398 | V6 (O p 95%) | C1 (Mo d 58% and O p 25%) | 0.0020, 0.0023, 0.0266 | 0.0023 | 0.0027 | 0.0307 | weak |
| 4.411 | V1 (O p 96%) | C5 (Mo d 65% and O p 28%) | 0.0058, 0.0016, 0.0119 | 0.0067 | 0.0019 | 0.0138 | weak |
| 4.423 | V3 (O p 96%) | C2 (Mo d 59% and O p 26%) | 0.0068, 0.0065, 0.0036 | 0.0079 | 0.0076 | 0.0042 | weak |

At Γ:

| ΔE (eV) | From | To | r² along x, y, z (Å²) | f along x | f along y | f along z | Kind |
| --- | --- | --- | --- | --- | --- | --- | --- |
| 3.998 | V1 (O p 96%) | C1 (Mo d 59% and O p 27%) | 0.0036, 0.0080, 0.0381 | 0.0038 | 0.0084 | 0.0399 | weak |
| 4.069 | V1 (O p 96%) | C2 (Mo d 59% and O p 26%) | 0.0057, 0.0051, 0.0107 | 0.0061 | 0.0054 | 0.0115 | weak |
| 4.163 | V2 (O p 96%) | C1 (Mo d 59% and O p 27%) | 0.0010, 0.0006, 0.0023 | 0.0011 | 0.0007 | 0.0025 | weak |
| 4.220 | V3 (O p 96%) | C1 (Mo d 59% and O p 27%) | 0.0043, 0.0076, 0.0003 | 0.0048 | 0.0084 | 0.0003 | weak |
| 4.234 | V2 (O p 96%) | C2 (Mo d 59% and O p 26%) | 0.0012, 0.0009, 0.0009 | 0.0013 | 0.0009 | 0.0010 | weak |
| 4.246 | V4 (O p 96%) | C1 (Mo d 59% and O p 27%) | 0.0048, 0.0000, 0.0064 | 0.0053 | 0.0000 | 0.0072 | weak |
| 4.267 | V5 (O p 93%) | C1 (Mo d 59% and O p 27%) | 0.0109, 0.0047, 0.0056 | 0.0122 | 0.0053 | 0.0062 | weak |
| 4.290 | V3 (O p 96%) | C2 (Mo d 59% and O p 26%) | 0.0060, 0.0020, 0.0004 | 0.0067 | 0.0023 | 0.0004 | weak |
| 4.304 | V6 (O p 95%) | C1 (Mo d 59% and O p 27%) | 0.0039, 0.0049, 0.0100 | 0.0044 | 0.0055 | 0.0113 | weak |
| 4.317 | V4 (O p 96%) | C2 (Mo d 59% and O p 26%) | 0.0192, 0.0000, 0.0159 | 0.0217 | 0.0000 | 0.0181 | weak |
| 4.337 | V5 (O p 93%) | C2 (Mo d 59% and O p 26%) | 0.0036, 0.0004, 0.0000 | 0.0041 | 0.0005 | 0.0000 | weak |
| 4.368 | V7 (O p 95%) | C1 (Mo d 59% and O p 27%) | 0.0015, 0.0038, 0.0059 | 0.0017 | 0.0044 | 0.0067 | weak |

The lowest transition, at (0.5, 0, 0), goes from O p 96% to Mo d 56%, O p 24% and Sn s 11%. It is weak, with f = 0.004 along z. The lowest allowed one at the points listed lies 0.486 eV higher, at (0.5, 0, 0).

#### The spectrum

These are rows of VASP's imaginary part, every 0.1 eV and then every 0.5, on the 4×4×2 mesh, from just under the gap, before any shift.

```
  frequency dependent IMAGINARY DIELECTRIC FUNCTION (independent particle, no local field effects) density-density
     E(ev)      X         Y         Z        XY        YZ        ZX
    3.700000    0.000000    0.000000    0.000000    0.000000    0.000000    0.000000
    3.800000    0.000000    0.000000    0.000000    0.000000    0.000000    0.000000
    3.900000    0.000000    0.000000    0.000000    0.000000    0.000000    0.000000
    4.000000    0.455785    0.265049    0.989358    0.295444    0.492130    0.598761
    4.100000    0.139100    0.097087    0.424893   -0.002529    0.075238    0.069593
    4.200000    0.211523    0.079506    0.369058   -0.020183    0.107532   -0.117653
    4.300000    0.284095    0.262175    0.571052   -0.027444    0.046280    0.036409
    4.400000    0.256587    0.373041    1.005984   -0.011576    0.093661    0.126206
    4.500000    0.857041    0.839649    2.253972   -0.145222    0.695122    0.045620
    4.600000    1.457365    1.385769    2.460900    0.061706    0.589368    0.077429
    4.700000    2.183361    2.517724    2.969296   -0.241118    1.100783   -0.436659
    4.800000    2.946881    3.393142    3.887083   -0.161532    0.648058   -0.319375
    4.900000    5.407722    4.608223    5.456190   -0.684646    0.443252   -0.572406
    5.000000    6.520093    6.996714    6.346884   -0.545430    0.296571   -0.272997
    5.100000    5.376023    6.700524    5.432017   -1.473526   -0.126994    0.026832
    5.200000    7.890246    7.479112    6.297619   -1.182970    0.041800   -0.024716
    5.300000    6.329762    5.233579    4.764851   -0.571824    0.206911   -0.001901
    5.400000    5.578041    6.028542    4.660554   -0.001858    0.324072    0.428604
    5.500000    4.781086    4.113917    4.133385    0.066866    0.179886    0.032377
    5.600000    4.558956    3.649928    4.086560    0.331929   -0.425997   -0.181456
    5.700000    4.317828    3.785229    3.812803    0.045462   -0.327727   -0.118682
    5.800000    3.378789    3.277487    3.242932    0.149510   -0.683655    0.041440
    5.900000    3.773545    3.182559    2.883818    0.196365   -0.225943    0.138801
    6.000000    3.696933    2.813837    2.742852    0.081110    0.098344   -0.318398
    6.100000    2.671114    2.535821    2.868176    0.205169    0.051737   -0.190990
    6.200000    2.352301    2.455575    2.578911    0.125190    0.077374   -0.249220
    6.300000    2.455088    2.414587    2.220070    0.494170    0.043422   -0.094005
    6.400000    2.067995    2.608635    2.308234   -0.052367    0.165243   -0.119135
    6.500000    2.226319    2.750812    2.355651    0.347367   -0.112663   -0.137064
    6.600000    2.218065    2.980739    2.627594    0.311297   -0.081336   -0.000207
    6.700000    2.386891    2.909794    2.631171    0.246852    0.124105   -0.015024
    6.800000    2.494453    2.817690    2.958881    0.194094    0.287275   -0.038796
    6.900000    2.589348    3.288213    3.302480   -0.009332    0.441099   -0.051240
    7.000000    3.411627    3.282537    4.088473   -0.091346    0.304303   -0.195021
    7.100000    3.782434    4.187738    4.026608   -0.304809    0.410795   -0.256506
    7.200000    4.246153    4.193999    4.344977   -0.315894    0.412468   -0.171181
    7.300000    4.588396    4.762858    4.228347   -0.247551    0.442090    0.221330
    7.400000    4.522489    4.452059    4.519834   -0.258358    0.584237    0.197629
    7.500000    4.515744    4.444400    4.366128   -0.067193    0.568332   -0.035865
    7.600000    4.265448    4.217674    4.382110   -0.038159    0.228582   -0.052155
    7.700000    4.729746    4.366467    4.769191    0.075311   -0.123600    0.121742
    7.800000    5.007758    4.390120    4.453978    0.135509   -0.240317   -0.100893
    7.900000    4.650409    4.496642    4.382432    0.052380    0.070907   -0.326237
    8.000000    4.348496    4.450753    4.587070    0.240303   -0.167388   -0.014228
    8.100000    4.409915    4.609588    4.456487    0.113380   -0.007981    0.057442
    8.200000    4.449461    4.641090    4.784526    0.257710   -0.052553   -0.025952
    8.300000    4.859902    5.009001    4.806225    0.588220   -0.095586   -0.240433
    8.400000    4.915437    4.795020    4.943150    0.415908   -0.194904   -0.282618
    8.500000    4.582378    4.815116    4.525781    0.332310    0.112660   -0.178129
    8.600000    4.797428    4.514373    4.304746    0.254334    0.206899   -0.192652
    8.700000    4.355132    4.883652    4.362768    0.205894    0.269587   -0.031222
    8.800000    4.026155    4.454529    3.952877   -0.161893    0.493867    0.274251
    8.900000    4.183720    4.555407    4.093790   -0.607633    0.262647    0.060738
    9.000000    3.841024    4.016098    3.699173   -0.300078   -0.021594    0.331611
    9.100000    3.523327    3.371856    3.329906   -0.381405    0.167565    0.271295
    9.200000    3.201278    3.014659    3.136540   -0.329923    0.239037    0.155913
    9.300000    3.125109    2.935683    2.987951   -0.001692    0.224148    0.085269
    9.400000    3.094943    3.190967    3.047965    0.021670    0.295385   -0.021971
    9.500000    3.184872    3.082389    3.281299    0.085861    0.126697   -0.052969
    9.600000    3.218952    3.134699    3.641178    0.079121    0.060835   -0.133187
    9.700000    3.437691    3.096843    3.540576    0.258829   -0.005132   -0.017580
    9.800000    3.284304    3.068360    3.743525    0.266388    0.128544   -0.024707
    9.900000    3.071415    3.291371    3.485505    0.074612   -0.087971    0.041955
   10.000000    2.804904    3.095400    3.402492    0.002497   -0.169998    0.165680
   10.100000    2.594333    2.939953    3.143887   -0.114296   -0.024885    0.004720
   10.200000    2.340269    2.561828    3.009042   -0.177517   -0.141223   -0.091218
   10.300000    2.610634    2.377430    2.885348   -0.270804    0.060442    0.008439
   10.400000    2.420065    2.235870    2.486838   -0.162599    0.120686    0.094054
   10.500000    2.445052    2.279319    2.258224   -0.253024    0.078663    0.108539
   10.600000    2.155490    1.948475    1.963869   -0.186581    0.081708    0.134344
   10.700000    2.128711    2.023816    1.826483   -0.197826    0.050679    0.066705
   10.800000    2.096196    2.018624    1.600639   -0.196476   -0.020043    0.083921
   10.900000    2.235299    2.196852    1.605196   -0.270233   -0.096613    0.028275
   11.000000    1.884048    1.826133    1.579359   -0.157687   -0.157631    0.070838
   11.100000    1.849077    1.826567    1.420593   -0.166836   -0.090249    0.013845
   11.200000    1.633523    1.698422    1.441601   -0.097400   -0.163524   -0.027844
   11.300000    1.595063    1.578288    1.419217   -0.055575   -0.159455    0.035059
   11.400000    1.469311    1.585136    1.529617    0.013144   -0.186208    0.011999
   11.500000    1.436620    1.507408    1.536939    0.010408   -0.103635    0.012353
   11.600000    1.436160    1.399153    1.313849    0.035516   -0.050018   -0.014983
   11.700000    1.355963    1.387705    1.401736    0.036040   -0.091749   -0.017356
   11.800000    1.375382    1.398128    1.435226    0.044799   -0.084950   -0.037790
   11.900000    1.365264    1.310364    1.346998    0.129830   -0.041481   -0.073813
   12.000000    1.478841    1.304183    1.476840    0.090855   -0.028996   -0.028315
   12.100000    1.346592    1.313302    1.327759    0.082212   -0.058915    0.037165
   12.200000    1.323629    1.269447    1.425427    0.058913   -0.049357   -0.023000
   12.300000    1.371394    1.292993    1.325289   -0.010976   -0.040678    0.016844
   12.400000    1.262325    1.202177    1.356231    0.090599    0.007308   -0.014464
   12.500000    1.305564    1.288734    1.238731    0.079799    0.055462    0.030856
   12.600000    1.376482    1.343309    1.258651    0.077220    0.008950    0.055216
   12.700000    1.288171    1.238052    1.262354    0.106112    0.035180    0.018494
   12.800000    1.153054    1.264297    1.209985    0.015891    0.085173   -0.072023
   12.900000    1.029578    1.207801    1.135809   -0.014862    0.076411   -0.046491
   13.000000    1.076517    1.178674    1.172319   -0.013589    0.051543   -0.012217
   13.100000    1.089819    1.238610    1.121923    0.010143    0.081278   -0.018179
   13.200000    1.054132    1.235188    1.153158    0.013601    0.064785   -0.032742
   13.300000    1.063774    1.244637    1.009114    0.033118    0.032455    0.053062
   13.400000    1.064249    1.274826    1.080201    0.045422    0.032714   -0.003673
   13.500000    1.047276    1.203453    1.064065    0.034248    0.002428    0.026432
   13.600000    0.962974    1.065555    0.996593    0.046155    0.037862    0.006576
   13.700000    0.992365    1.054249    0.961547    0.028324    0.067929    0.025269
   13.800000    0.981419    1.143416    0.952741   -0.006131    0.075488    0.051003
   13.900000    0.954815    1.089137    1.025992   -0.001880    0.078325    0.028751
   14.000000    0.929032    1.059813    1.016943    0.015859    0.094203    0.062490
   14.500000    1.023185    1.030753    0.991282    0.032343    0.057398    0.022472
   15.000000    1.112014    1.076645    1.088246    0.100971    0.026648    0.016836
   15.500000    1.071296    1.027708    1.046887    0.106054    0.073212    0.016300
   16.000000    1.014043    0.995119    0.944066    0.044091   -0.012810   -0.000620
   16.500000    0.970223    0.910788    0.894394    0.025741   -0.020600   -0.024519
   17.000000    0.954191    1.021116    0.997447   -0.035310   -0.010408    0.008583
   17.500000    0.892966    0.905828    0.941379   -0.025294   -0.032893    0.015119
   18.000000    0.968504    1.018972    0.990578   -0.010068   -0.003607   -0.014777
   18.500000    1.152346    1.096502    1.156251   -0.036197   -0.083770   -0.065298
   19.000000    0.905887    0.889201    1.017393   -0.002276   -0.008587   -0.000269
   19.500000    0.828178    0.857989    0.900990   -0.058742   -0.034769   -0.018898
   20.000000    0.942235    0.883520    0.871962    0.032143    0.033455   -0.000038
   20.500000    0.973293    0.943033    1.055049   -0.055464   -0.051792    0.040854
   21.000000    0.889399    0.938324    0.899140   -0.027500    0.061077    0.004653
   21.500000    1.123689    1.113072    1.095262    0.006170   -0.058879   -0.041749
   22.000000    0.923066    0.920889    0.897517   -0.050976   -0.025953   -0.017126
   22.500000    1.214520    1.041562    0.990952   -0.138284    0.013020   -0.035113
   23.000000    1.283451    1.099528    1.338561   -0.013653   -0.124989    0.038925
   23.500000    1.278743    1.234782    1.497005   -0.064084    0.150982    0.023316
```

Every transition under 30 eV was moved up by the 1.050 eV that brings the gap to HSE06's, with its dipole kept, and ε₁ was found again. That takes the mean static permittivity from 3.80 to 3.48, with principal values from 3.42 to 3.55.

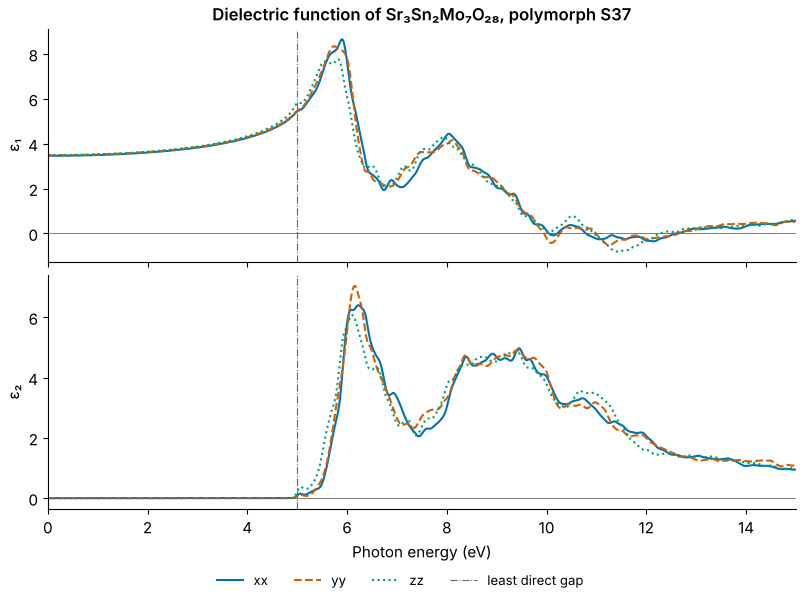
The real (top) and imaginary (bottom) diagonal parts of the dielectric tensor from independent transitions in r²SCAN+rVV10, moved up by 1.05 eV to HSE06's gap, smoothed by 0.05 eV.

The table gives the tensor that results, in the axes above, each value as a mean over 0.02 eV. The complex index is n + ik = √ε, the absorption coefficient is α = 4πk/λ, and the reflectance face on is |(√ε − 1)/(√ε + 1)|². In the table n, k and α are those of the mean of the tensor's diagonal, and R is the mean over its three principal polarisations.

| Energy (eV) | ε₁ xx | ε₁ yy | ε₁ zz | ε₁ xy | ε₁ xz | ε₁ yz | ε₂ xx | ε₂ yy | ε₂ zz | ε₂ xy | ε₂ xz | ε₂ yz | n | k | α (1/µm) | R (%) |
| --- | --- | --- | --- | --- | --- | --- | --- | --- | --- | --- | --- | --- | --- | --- | --- | --- |
| 0.0 | 3.46 | 3.48 | 3.49 | -0.03 | -0.02 | 0.06 | 0.00 | 0.00 | 0.00 | 0.00 | 0.00 | 0.00 | 1.864 | 0.000 | 0.00 | 9.1 |
| 0.5 | 3.47 | 3.49 | 3.50 | -0.03 | -0.02 | 0.06 | 0.00 | 0.00 | 0.00 | 0.00 | 0.00 | 0.00 | 1.866 | 0.000 | 0.00 | 9.1 |
| 1.0 | 3.49 | 3.51 | 3.52 | -0.03 | -0.02 | 0.06 | 0.00 | 0.00 | 0.00 | 0.00 | 0.00 | 0.00 | 1.873 | 0.000 | 0.00 | 9.2 |
| 1.5 | 3.54 | 3.56 | 3.57 | -0.03 | -0.02 | 0.06 | 0.00 | 0.00 | 0.00 | 0.00 | 0.00 | 0.00 | 1.885 | 0.000 | 0.00 | 9.4 |
| 2.0 | 3.60 | 3.63 | 3.64 | -0.03 | -0.02 | 0.07 | 0.00 | 0.00 | 0.00 | 0.00 | 0.00 | 0.00 | 1.903 | 0.000 | 0.00 | 9.7 |
| 2.5 | 3.70 | 3.72 | 3.73 | -0.03 | -0.02 | 0.07 | 0.00 | 0.00 | 0.00 | 0.00 | 0.00 | 0.00 | 1.928 | 0.000 | 0.00 | 10.0 |
| 3.0 | 3.82 | 3.85 | 3.87 | -0.04 | -0.03 | 0.08 | 0.00 | 0.00 | 0.00 | 0.00 | 0.00 | 0.00 | 1.962 | 0.000 | 0.00 | 10.5 |
| 3.5 | 4.00 | 4.03 | 4.06 | -0.04 | -0.03 | 0.09 | 0.00 | 0.00 | 0.00 | 0.00 | 0.00 | 0.00 | 2.007 | 0.000 | 0.00 | 11.2 |
| 4.0 | 4.26 | 4.29 | 4.33 | -0.05 | -0.03 | 0.10 | 0.00 | 0.00 | 0.00 | 0.00 | 0.00 | 0.00 | 2.072 | 0.000 | 0.00 | 12.2 |
| 4.1 | 4.32 | 4.35 | 4.40 | -0.05 | -0.03 | 0.11 | 0.00 | 0.00 | 0.00 | 0.00 | 0.00 | 0.00 | 2.088 | 0.000 | 0.00 | 12.4 |
| 4.2 | 4.39 | 4.43 | 4.48 | -0.05 | -0.03 | 0.12 | 0.00 | 0.00 | 0.00 | 0.00 | 0.00 | 0.00 | 2.105 | 0.000 | 0.00 | 12.7 |
| 4.3 | 4.47 | 4.50 | 4.56 | -0.06 | -0.03 | 0.12 | 0.00 | 0.00 | 0.00 | 0.00 | 0.00 | 0.00 | 2.124 | 0.000 | 0.00 | 12.9 |
| 4.4 | 4.55 | 4.59 | 4.66 | -0.06 | -0.03 | 0.13 | 0.00 | 0.00 | 0.00 | 0.00 | 0.00 | 0.00 | 2.145 | 0.000 | 0.00 | 13.3 |
| 4.5 | 4.65 | 4.69 | 4.77 | -0.06 | -0.03 | 0.14 | 0.00 | 0.00 | 0.00 | 0.00 | 0.00 | 0.00 | 2.168 | 0.000 | 0.00 | 13.6 |
| 4.6 | 4.76 | 4.80 | 4.89 | -0.07 | -0.03 | 0.15 | 0.00 | 0.00 | 0.00 | 0.00 | 0.00 | 0.00 | 2.194 | 0.000 | 0.00 | 14.0 |
| 4.7 | 4.88 | 4.92 | 5.04 | -0.07 | -0.03 | 0.17 | 0.00 | 0.00 | 0.00 | 0.00 | 0.00 | 0.00 | 2.224 | 0.000 | 0.00 | 14.4 |
| 4.8 | 5.02 | 5.06 | 5.22 | -0.07 | -0.02 | 0.19 | 0.00 | 0.00 | 0.00 | 0.00 | 0.00 | 0.00 | 2.258 | 0.000 | 0.00 | 14.9 |
| 4.9 | 5.20 | 5.24 | 5.45 | -0.07 | -0.01 | 0.23 | 0.00 | 0.00 | 0.00 | 0.00 | 0.00 | 0.00 | 2.301 | 0.000 | 0.00 | 15.5 |
| 5.0 | 5.51 | 5.51 | 5.98 | -0.01 | 0.13 | 0.40 | 0.03 | 0.03 | 0.08 | 0.01 | 0.03 | 0.04 | 2.381 | 0.010 | 0.49 | 16.7 |
| 5.1 | 5.52 | 5.58 | 5.75 | -0.21 | -0.21 | 0.12 | 0.06 | 0.06 | 0.20 | 0.03 | 0.06 | 0.09 | 2.370 | 0.023 | 1.20 | 16.5 |
| 5.2 | 5.85 | 5.89 | 6.10 | -0.17 | -0.15 | 0.22 | 0.10 | 0.05 | 0.26 | -0.02 | -0.08 | 0.09 | 2.439 | 0.029 | 1.50 | 17.5 |
| 5.3 | 6.12 | 6.32 | 6.57 | -0.17 | 0.00 | 0.24 | 0.23 | 0.13 | 0.46 | 0.03 | 0.04 | 0.09 | 2.518 | 0.054 | 2.91 | 18.6 |
| 5.4 | 6.48 | 6.75 | 7.13 | -0.22 | -0.07 | 0.39 | 0.31 | 0.37 | 0.71 | -0.03 | 0.16 | 0.06 | 2.606 | 0.089 | 4.88 | 19.9 |
| 5.5 | 7.12 | 7.30 | 7.74 | -0.25 | -0.20 | 0.62 | 0.43 | 0.69 | 1.42 | -0.12 | 0.12 | 0.46 | 2.723 | 0.155 | 8.65 | 21.5 |
| 5.6 | 7.71 | 7.90 | 7.50 | -0.09 | -0.35 | 0.29 | 1.07 | 1.24 | 2.40 | -0.01 | 0.19 | 0.59 | 2.790 | 0.282 | 16.00 | 22.8 |
| 5.7 | 8.07 | 8.33 | 7.20 | -0.29 | -0.43 | 0.07 | 1.91 | 2.12 | 3.01 | 0.12 | -0.33 | 0.50 | 2.835 | 0.414 | 23.93 | 23.8 |
| 5.8 | 8.12 | 8.19 | 7.82 | -0.33 | -0.12 | -0.52 | 2.71 | 3.48 | 3.63 | -0.43 | -0.43 | 1.12 | 2.892 | 0.565 | 33.24 | 25.4 |
| 5.9 | 9.17 | 8.38 | 7.67 | -0.52 | -0.08 | -0.80 | 3.56 | 4.03 | 5.45 | 0.01 | -0.29 | 0.24 | 2.990 | 0.727 | 43.49 | 27.5 |
| 6.0 | 7.69 | 8.11 | 6.30 | -0.46 | 0.20 | -0.56 | 6.09 | 5.46 | 5.69 | -0.18 | -0.51 | 0.07 | 2.891 | 0.994 | 60.45 | 28.3 |
| 6.1 | 5.79 | 6.51 | 4.83 | -0.73 | 0.58 | -0.21 | 5.80 | 6.48 | 5.98 | -1.23 | 0.03 | -0.05 | 2.651 | 1.148 | 70.96 | 27.5 |
| 6.2 | 5.19 | 4.21 | 3.55 | 0.45 | 0.35 | 0.09 | 6.49 | 6.92 | 5.67 | -1.17 | 0.07 | -0.10 | 2.450 | 1.298 | 81.55 | 27.9 |
| 6.3 | 4.34 | 3.40 | 3.28 | 0.62 | 0.35 | -0.10 | 5.98 | 6.75 | 5.29 | -0.74 | 0.24 | -0.02 | 2.314 | 1.297 | 82.84 | 27.0 |
| 6.4 | 2.57 | 2.74 | 2.83 | 0.95 | 0.27 | 0.05 | 5.89 | 4.71 | 4.15 | -0.22 | 0.11 | 0.22 | 2.041 | 1.205 | 78.16 | 23.9 |
| 6.5 | 2.73 | 2.39 | 3.01 | 0.54 | -0.13 | -0.49 | 5.06 | 4.98 | 4.26 | -0.20 | 0.40 | 0.06 | 2.024 | 1.178 | 77.58 | 23.4 |
| 6.6 | 2.56 | 2.24 | 2.76 | 0.76 | -0.45 | -0.54 | 4.59 | 4.44 | 4.49 | 0.23 | 0.05 | -0.20 | 1.960 | 1.150 | 76.92 | 22.6 |
| 6.7 | 1.78 | 2.27 | 1.89 | 0.17 | -0.17 | -0.15 | 4.42 | 4.18 | 3.96 | 0.35 | -0.16 | -0.61 | 1.818 | 1.151 | 78.16 | 21.4 |
| 6.8 | 2.02 | 2.20 | 2.39 | 0.26 | 0.06 | -0.05 | 3.36 | 3.62 | 3.22 | 0.38 | -0.13 | -0.46 | 1.768 | 0.961 | 66.24 | 17.6 |
| 6.9 | 2.56 | 2.06 | 2.11 | 0.19 | 0.00 | 0.34 | 3.64 | 3.09 | 2.91 | 0.06 | 0.05 | -0.37 | 1.755 | 0.916 | 64.04 | 16.8 |
| 7.0 | 2.06 | 2.24 | 2.47 | 0.16 | -0.26 | 0.38 | 3.46 | 2.76 | 2.47 | 0.03 | 0.09 | -0.18 | 1.722 | 0.841 | 59.67 | 15.4 |
| 7.1 | 1.98 | 2.67 | 2.92 | 0.27 | -0.12 | 0.19 | 3.00 | 2.29 | 2.34 | 0.01 | -0.07 | 0.04 | 1.747 | 0.727 | 52.31 | 13.8 |
| 7.2 | 2.18 | 2.91 | 2.90 | 0.18 | -0.04 | 0.24 | 2.53 | 2.45 | 2.70 | 0.19 | -0.15 | -0.21 | 1.783 | 0.718 | 52.37 | 13.8 |
| 7.3 | 2.45 | 3.01 | 2.68 | 0.20 | 0.08 | 0.36 | 2.22 | 2.21 | 2.28 | 0.17 | -0.25 | 0.03 | 1.765 | 0.634 | 46.89 | 12.4 |
| 7.4 | 2.67 | 3.50 | 3.41 | 0.04 | 0.04 | 0.23 | 1.93 | 2.31 | 1.90 | 0.10 | -0.13 | 0.10 | 1.868 | 0.547 | 41.03 | 12.4 |
| 7.5 | 3.39 | 3.77 | 3.86 | 0.19 | -0.03 | 0.06 | 2.06 | 2.68 | 2.36 | 0.22 | -0.11 | -0.03 | 2.005 | 0.590 | 44.84 | 14.5 |
| 7.6 | 3.40 | 3.70 | 3.76 | 0.02 | 0.06 | 0.26 | 2.41 | 2.83 | 2.79 | 0.28 | -0.21 | -0.04 | 2.016 | 0.664 | 51.16 | 15.5 |
| 7.7 | 3.61 | 3.61 | 3.84 | -0.13 | 0.04 | 0.44 | 2.25 | 2.89 | 2.56 | 0.29 | -0.06 | 0.01 | 2.022 | 0.635 | 49.54 | 15.3 |
| 7.8 | 3.77 | 3.62 | 4.08 | -0.20 | -0.04 | 0.46 | 2.44 | 2.90 | 2.84 | 0.25 | -0.01 | 0.23 | 2.064 | 0.661 | 52.24 | 16.0 |
| 7.9 | 4.02 | 3.89 | 4.26 | -0.30 | -0.03 | 0.31 | 2.66 | 3.08 | 3.18 | 0.09 | -0.18 | 0.47 | 2.132 | 0.698 | 55.88 | 17.2 |
| 8.0 | 4.41 | 3.87 | 4.26 | -0.22 | -0.08 | 0.06 | 2.98 | 3.30 | 3.83 | -0.06 | -0.07 | 0.51 | 2.185 | 0.771 | 62.48 | 18.6 |
| 8.1 | 4.28 | 4.18 | 3.75 | -0.14 | -0.01 | 0.02 | 3.78 | 3.54 | 3.76 | -0.23 | -0.28 | 0.42 | 2.187 | 0.845 | 69.33 | 19.5 |
| 8.2 | 4.11 | 3.80 | 3.86 | -0.04 | 0.21 | 0.04 | 4.08 | 4.31 | 4.16 | -0.12 | -0.37 | 0.31 | 2.198 | 0.952 | 79.11 | 21.1 |
| 8.3 | 3.82 | 3.77 | 3.42 | -0.03 | 0.43 | 0.05 | 4.26 | 4.45 | 4.37 | -0.29 | 0.00 | 0.43 | 2.164 | 1.007 | 84.73 | 21.5 |
| 8.4 | 3.12 | 2.95 | 3.08 | 0.16 | 0.16 | -0.09 | 4.78 | 4.65 | 4.28 | -0.40 | 0.13 | 0.55 | 2.067 | 1.106 | 94.13 | 22.2 |
| 8.5 | 2.97 | 2.80 | 3.03 | 0.43 | -0.09 | -0.20 | 4.17 | 4.31 | 4.24 | -0.11 | 0.08 | 0.39 | 2.011 | 1.055 | 90.86 | 21.1 |
| 8.6 | 2.86 | 2.74 | 2.96 | 0.29 | 0.07 | -0.55 | 4.35 | 4.46 | 4.75 | 0.06 | -0.05 | 0.38 | 2.024 | 1.116 | 97.27 | 22.2 |
| 8.7 | 2.73 | 2.49 | 2.72 | 0.34 | 0.05 | -0.49 | 4.55 | 4.50 | 4.77 | 0.21 | -0.03 | 0.12 | 1.995 | 1.155 | 101.80 | 22.7 |
| 8.8 | 2.74 | 2.48 | 2.33 | 0.15 | -0.05 | -0.40 | 4.59 | 4.43 | 4.82 | 0.23 | 0.33 | -0.14 | 1.972 | 1.170 | 104.39 | 22.7 |
| 8.9 | 2.50 | 2.53 | 2.28 | 0.10 | -0.26 | -0.11 | 4.87 | 4.62 | 4.59 | 0.10 | -0.12 | -0.03 | 1.965 | 1.194 | 107.69 | 23.1 |
| 9.0 | 2.05 | 2.29 | 2.14 | 0.22 | 0.08 | -0.09 | 4.71 | 4.80 | 4.53 | 0.14 | -0.12 | -0.08 | 1.912 | 1.224 | 111.67 | 23.4 |
| 9.1 | 2.14 | 2.19 | 2.15 | 0.08 | 0.03 | -0.02 | 4.68 | 4.87 | 4.57 | 0.18 | -0.04 | -0.12 | 1.916 | 1.228 | 113.26 | 23.4 |
| 9.2 | 1.85 | 1.78 | 1.83 | 0.05 | -0.13 | -0.04 | 4.64 | 4.68 | 4.82 | 0.18 | -0.14 | 0.03 | 1.854 | 1.272 | 118.60 | 24.0 |
| 9.3 | 1.69 | 1.72 | 1.44 | 0.31 | -0.17 | -0.06 | 4.48 | 4.74 | 4.82 | 0.21 | -0.16 | 0.09 | 1.812 | 1.291 | 121.72 | 24.4 |
| 9.4 | 1.73 | 1.44 | 1.48 | 0.01 | 0.04 | 0.03 | 4.98 | 4.97 | 4.82 | 0.61 | -0.49 | -0.25 | 1.831 | 1.344 | 128.03 | 25.3 |
| 9.5 | 0.90 | 1.07 | 0.76 | -0.24 | 0.17 | 0.28 | 5.04 | 4.85 | 4.71 | 0.52 | -0.23 | 0.08 | 1.712 | 1.422 | 136.89 | 26.9 |
| 9.6 | 1.02 | 0.92 | 0.83 | -0.37 | 0.28 | 0.21 | 4.46 | 4.62 | 4.31 | 0.40 | -0.36 | 0.20 | 1.655 | 1.348 | 131.19 | 25.3 |
| 9.7 | 0.49 | 0.90 | 0.68 | -0.45 | 0.42 | 0.15 | 4.67 | 4.65 | 4.40 | 0.20 | -0.07 | 0.35 | 1.630 | 1.404 | 137.99 | 26.8 |
| 9.8 | 0.43 | 0.45 | 0.47 | -0.62 | 0.41 | 0.08 | 4.22 | 4.56 | 4.18 | 0.08 | 0.05 | 0.33 | 1.547 | 1.395 | 138.60 | 26.9 |
| 9.9 | 0.36 | 0.12 | 0.33 | -0.63 | 0.12 | -0.23 | 4.09 | 4.25 | 4.14 | -0.28 | 0.11 | 0.31 | 1.490 | 1.396 | 140.04 | 27.2 |
| 10.0 | 0.07 | -0.24 | 0.15 | -0.13 | 0.31 | -0.32 | 4.16 | 4.31 | 3.83 | -0.52 | 0.06 | 0.27 | 1.431 | 1.433 | 145.24 | 28.1 |
| 10.1 | -0.04 | -0.44 | 0.14 | -0.04 | 0.05 | -0.05 | 3.68 | 3.56 | 3.29 | -0.35 | 0.26 | 0.08 | 1.304 | 1.346 | 137.77 | 26.7 |
| 10.2 | -0.06 | -0.27 | 0.26 | 0.12 | -0.04 | -0.08 | 3.27 | 3.05 | 3.15 | -0.34 | 0.17 | 0.14 | 1.251 | 1.261 | 130.34 | 24.8 |
| 10.3 | 0.19 | 0.07 | 0.37 | 0.29 | -0.09 | -0.12 | 3.10 | 2.94 | 3.08 | -0.13 | 0.09 | 0.22 | 1.276 | 1.191 | 124.38 | 22.7 |
| 10.4 | 0.29 | 0.33 | 0.61 | 0.18 | -0.07 | -0.15 | 3.12 | 3.16 | 2.96 | 0.03 | 0.04 | 0.26 | 1.325 | 1.161 | 122.33 | 21.5 |
| 10.5 | 0.40 | 0.25 | 0.81 | 0.15 | -0.05 | -0.32 | 3.25 | 3.07 | 3.24 | 0.11 | -0.02 | 0.19 | 1.361 | 1.170 | 124.47 | 21.8 |
| 10.6 | 0.29 | 0.27 | 0.76 | 0.05 | -0.02 | -0.32 | 3.23 | 3.00 | 3.45 | 0.01 | -0.04 | 0.11 | 1.359 | 1.187 | 127.58 | 22.2 |
| 10.7 | 0.26 | 0.15 | 0.37 | 0.11 | 0.11 | -0.30 | 3.33 | 3.13 | 3.61 | 0.22 | -0.11 | -0.01 | 1.348 | 1.246 | 135.16 | 23.8 |
| 10.8 | -0.05 | 0.16 | 0.31 | -0.10 | 0.12 | -0.17 | 3.21 | 2.95 | 3.46 | 0.25 | 0.00 | -0.04 | 1.294 | 1.239 | 135.67 | 23.9 |
| 10.9 | -0.13 | 0.30 | 0.14 | -0.22 | 0.12 | -0.25 | 3.05 | 3.10 | 3.52 | 0.13 | -0.03 | -0.08 | 1.290 | 1.248 | 137.93 | 24.3 |
| 11.0 | -0.27 | -0.04 | -0.08 | -0.25 | 0.12 | -0.19 | 2.92 | 3.16 | 3.46 | 0.13 | 0.11 | -0.11 | 1.235 | 1.287 | 143.49 | 25.8 |
| 11.1 | -0.25 | -0.23 | -0.33 | -0.30 | -0.05 | -0.03 | 2.71 | 3.05 | 3.35 | -0.07 | 0.18 | -0.14 | 1.178 | 1.288 | 144.91 | 26.5 |
| 11.2 | -0.26 | -0.57 | -0.47 | -0.23 | -0.02 | -0.11 | 2.53 | 2.86 | 3.24 | -0.13 | -0.12 | -0.04 | 1.112 | 1.293 | 146.80 | 27.5 |
| 11.3 | -0.03 | -0.51 | -0.73 | -0.21 | 0.12 | 0.08 | 2.56 | 2.50 | 3.03 | -0.22 | 0.00 | -0.04 | 1.074 | 1.255 | 143.72 | 27.1 |
| 11.4 | -0.22 | -0.33 | -0.84 | -0.07 | 0.14 | 0.03 | 2.59 | 2.29 | 2.66 | -0.25 | 0.10 | 0.11 | 1.023 | 1.230 | 142.06 | 27.1 |
| 11.5 | -0.15 | -0.21 | -0.78 | -0.11 | 0.06 | -0.10 | 2.52 | 2.30 | 2.45 | -0.26 | 0.13 | 0.15 | 1.018 | 1.190 | 138.67 | 26.0 |
| 11.6 | -0.31 | -0.31 | -0.80 | 0.02 | 0.02 | -0.12 | 2.24 | 2.07 | 2.22 | -0.24 | 0.12 | 0.05 | 0.936 | 1.162 | 136.57 | 26.6 |
| 11.7 | -0.17 | -0.09 | -0.64 | 0.02 | -0.03 | -0.16 | 2.20 | 2.03 | 1.89 | -0.22 | 0.13 | 0.09 | 0.937 | 1.086 | 128.84 | 24.3 |
| 11.8 | -0.19 | -0.11 | -0.57 | 0.06 | 0.00 | -0.24 | 2.15 | 2.09 | 1.86 | -0.16 | 0.05 | 0.03 | 0.938 | 1.082 | 129.46 | 24.2 |
| 11.9 | -0.21 | -0.10 | -0.40 | 0.04 | -0.06 | -0.24 | 2.21 | 2.06 | 1.61 | -0.22 | 0.10 | -0.03 | 0.933 | 1.051 | 126.76 | 23.3 |
| 12.0 | -0.38 | -0.31 | -0.25 | 0.14 | 0.00 | -0.22 | 2.06 | 1.99 | 1.60 | -0.19 | 0.02 | -0.14 | 0.894 | 1.053 | 128.13 | 24.0 |
| 12.1 | -0.33 | -0.20 | -0.27 | 0.15 | -0.07 | -0.10 | 1.97 | 1.85 | 1.55 | -0.21 | 0.08 | -0.13 | 0.877 | 1.019 | 124.94 | 23.2 |
| 12.2 | -0.37 | -0.22 | -0.06 | 0.20 | -0.07 | -0.13 | 1.65 | 1.71 | 1.42 | -0.11 | 0.03 | -0.13 | 0.833 | 0.954 | 118.01 | 22.0 |
| 12.3 | -0.20 | -0.17 | 0.02 | 0.20 | 0.00 | -0.08 | 1.65 | 1.70 | 1.48 | -0.09 | 0.00 | -0.14 | 0.866 | 0.931 | 116.08 | 20.4 |
| 12.4 | -0.17 | -0.10 | 0.11 | 0.20 | -0.04 | -0.04 | 1.55 | 1.62 | 1.49 | -0.04 | 0.04 | -0.17 | 0.866 | 0.897 | 112.73 | 19.3 |
| 12.5 | -0.06 | -0.11 | 0.09 | 0.17 | -0.04 | 0.03 | 1.42 | 1.49 | 1.51 | 0.02 | 0.01 | -0.15 | 0.850 | 0.867 | 109.84 | 18.7 |
| 12.6 | 0.01 | -0.06 | 0.00 | 0.17 | -0.05 | 0.04 | 1.46 | 1.39 | 1.44 | 0.01 | 0.01 | -0.08 | 0.840 | 0.850 | 108.57 | 18.3 |
| 12.7 | 0.02 | 0.02 | 0.17 | 0.15 | -0.06 | 0.01 | 1.38 | 1.35 | 1.34 | 0.03 | -0.01 | -0.06 | 0.845 | 0.802 | 103.21 | 16.6 |
| 12.8 | 0.14 | 0.11 | 0.21 | 0.15 | -0.05 | 0.03 | 1.34 | 1.40 | 1.40 | 0.06 | -0.02 | -0.08 | 0.879 | 0.786 | 101.92 | 15.4 |
| 12.9 | 0.20 | 0.10 | 0.20 | 0.16 | -0.04 | 0.06 | 1.37 | 1.36 | 1.44 | 0.06 | -0.05 | -0.06 | 0.885 | 0.785 | 102.65 | 15.3 |
| 13.0 | 0.24 | 0.18 | 0.30 | 0.08 | 0.02 | 0.04 | 1.40 | 1.24 | 1.35 | 0.14 | -0.06 | -0.02 | 0.891 | 0.744 | 98.08 | 13.9 |
| 13.1 | 0.14 | 0.28 | 0.18 | 0.05 | 0.04 | 0.03 | 1.35 | 1.17 | 1.40 | 0.07 | -0.04 | -0.02 | 0.873 | 0.749 | 99.43 | 14.2 |
| 13.2 | 0.18 | 0.25 | 0.25 | 0.04 | -0.03 | 0.05 | 1.35 | 1.26 | 1.36 | 0.08 | 0.00 | -0.05 | 0.887 | 0.747 | 99.99 | 13.9 |
| 13.3 | 0.24 | 0.31 | 0.21 | 0.03 | 0.03 | 0.08 | 1.29 | 1.34 | 1.42 | 0.02 | -0.07 | -0.01 | 0.902 | 0.749 | 100.95 | 13.7 |
| 13.4 | 0.23 | 0.30 | 0.28 | 0.10 | 0.02 | 0.09 | 1.31 | 1.28 | 1.38 | 0.07 | 0.00 | 0.04 | 0.901 | 0.735 | 99.78 | 13.4 |
| 13.5 | 0.28 | 0.41 | 0.23 | 0.04 | 0.05 | 0.07 | 1.28 | 1.20 | 1.34 | 0.10 | 0.00 | 0.05 | 0.899 | 0.709 | 97.00 | 12.6 |
| 13.6 | 0.32 | 0.43 | 0.31 | 0.01 | 0.02 | 0.02 | 1.32 | 1.24 | 1.23 | 0.05 | 0.05 | 0.02 | 0.914 | 0.692 | 95.33 | 11.8 |
| 13.7 | 0.24 | 0.39 | 0.31 | 0.03 | -0.04 | 0.06 | 1.27 | 1.26 | 1.28 | 0.12 | 0.01 | 0.04 | 0.901 | 0.703 | 97.64 | 12.3 |
| 13.8 | 0.23 | 0.46 | 0.33 | -0.06 | -0.05 | 0.07 | 1.21 | 1.26 | 1.16 | 0.09 | -0.02 | 0.08 | 0.894 | 0.677 | 94.67 | 11.7 |
| 13.9 | 0.21 | 0.38 | 0.32 | -0.04 | 0.00 | 0.01 | 1.11 | 1.26 | 1.23 | 0.00 | -0.05 | 0.09 | 0.878 | 0.684 | 96.42 | 12.2 |
| 14.0 | 0.34 | 0.42 | 0.36 | -0.01 | 0.04 | -0.02 | 1.07 | 1.26 | 1.18 | -0.01 | -0.05 | 0.07 | 0.894 | 0.653 | 92.65 | 10.9 |
| 14.1 | 0.40 | 0.50 | 0.38 | 0.03 | 0.04 | 0.01 | 1.09 | 1.22 | 1.16 | 0.00 | -0.04 | 0.07 | 0.911 | 0.634 | 90.65 | 10.2 |
| 14.2 | 0.38 | 0.48 | 0.37 | 0.02 | 0.05 | -0.03 | 1.11 | 1.22 | 1.20 | -0.01 | 0.00 | 0.05 | 0.910 | 0.647 | 93.05 | 10.5 |
| 14.3 | 0.43 | 0.47 | 0.31 | 0.03 | 0.08 | -0.05 | 1.08 | 1.28 | 1.10 | 0.04 | 0.01 | 0.08 | 0.902 | 0.640 | 92.80 | 10.5 |
| 14.4 | 0.44 | 0.46 | 0.44 | 0.03 | 0.01 | -0.03 | 1.09 | 1.23 | 1.07 | 0.03 | 0.05 | 0.02 | 0.912 | 0.621 | 90.66 | 9.7 |
| 14.5 | 0.43 | 0.39 | 0.43 | 0.01 | 0.04 | -0.04 | 1.04 | 1.26 | 1.10 | 0.03 | 0.02 | 0.02 | 0.902 | 0.628 | 92.28 | 10.1 |
| 14.6 | 0.43 | 0.37 | 0.41 | 0.02 | 0.01 | 0.01 | 0.99 | 1.12 | 1.03 | 0.01 | 0.03 | 0.00 | 0.872 | 0.600 | 88.73 | 9.7 |
| 14.7 | 0.50 | 0.44 | 0.43 | -0.01 | 0.03 | 0.03 | 0.93 | 1.02 | 0.93 | 0.02 | 0.02 | 0.07 | 0.874 | 0.551 | 82.06 | 8.4 |
| 14.8 | 0.53 | 0.55 | 0.53 | -0.02 | 0.03 | -0.01 | 0.97 | 1.10 | 0.94 | 0.02 | 0.05 | 0.06 | 0.915 | 0.549 | 82.42 | 7.8 |
| 14.9 | 0.55 | 0.51 | 0.62 | 0.01 | -0.01 | -0.01 | 0.92 | 1.05 | 1.00 | 0.00 | 0.04 | 0.05 | 0.921 | 0.539 | 81.37 | 7.5 |
| 15.0 | 0.57 | 0.52 | 0.57 | 0.03 | 0.01 | -0.03 | 0.92 | 1.05 | 1.02 | 0.01 | 0.05 | 0.09 | 0.920 | 0.541 | 82.26 | 7.5 |
| 15.5 | 0.73 | 0.57 | 0.64 | 0.06 | 0.00 | -0.04 | 1.00 | 1.00 | 0.96 | 0.00 | 0.00 | 0.04 | 0.956 | 0.517 | 81.18 | 6.6 |
| 16.0 | 0.74 | 0.63 | 0.71 | 0.02 | -0.03 | -0.06 | 1.03 | 1.04 | 1.05 | 0.05 | 0.02 | 0.04 | 0.987 | 0.528 | 85.64 | 6.6 |
| 16.5 | 0.68 | 0.67 | 0.70 | 0.02 | 0.01 | -0.05 | 1.12 | 1.04 | 1.11 | 0.07 | 0.03 | 0.07 | 0.991 | 0.548 | 91.66 | 7.0 |
| 17.0 | 0.64 | 0.61 | 0.63 | -0.06 | 0.02 | -0.07 | 1.06 | 1.07 | 1.01 | 0.08 | 0.00 | 0.00 | 0.961 | 0.544 | 93.78 | 7.2 |
| 17.5 | 0.67 | 0.63 | 0.64 | -0.05 | -0.01 | -0.05 | 0.98 | 0.94 | 0.94 | 0.02 | 0.02 | -0.05 | 0.949 | 0.504 | 89.32 | 6.3 |
| 18.0 | 0.67 | 0.67 | 0.79 | -0.06 | 0.03 | -0.05 | 0.89 | 0.95 | 0.92 | -0.03 | 0.00 | -0.03 | 0.969 | 0.475 | 86.70 | 5.6 |
| 18.5 | 0.74 | 0.76 | 0.76 | -0.01 | 0.00 | -0.05 | 0.94 | 0.91 | 0.97 | -0.03 | 0.02 | -0.03 | 0.989 | 0.475 | 89.03 | 5.4 |
| 19.0 | 0.74 | 0.78 | 0.79 | -0.02 | 0.00 | -0.03 | 0.92 | 0.93 | 0.90 | -0.01 | -0.01 | -0.01 | 0.992 | 0.463 | 89.21 | 5.1 |
| 19.5 | 0.76 | 0.72 | 0.75 | -0.05 | -0.01 | -0.07 | 1.00 | 1.08 | 1.02 | -0.03 | 0.04 | -0.06 | 1.005 | 0.515 | 101.69 | 6.2 |
| 20.0 | 0.66 | 0.63 | 0.69 | -0.01 | 0.02 | 0.00 | 0.91 | 0.91 | 0.99 | -0.04 | 0.00 | -0.01 | 0.951 | 0.492 | 99.83 | 6.1 |
| 20.5 | 0.73 | 0.71 | 0.68 | 0.00 | -0.02 | 0.00 | 0.83 | 0.89 | 0.89 | -0.06 | -0.01 | -0.01 | 0.954 | 0.455 | 94.60 | 5.2 |
| 21.0 | 0.82 | 0.75 | 0.76 | 0.02 | 0.02 | -0.01 | 0.90 | 0.83 | 0.90 | 0.01 | 0.02 | 0.01 | 0.988 | 0.444 | 94.49 | 4.8 |
| 21.5 | 0.87 | 0.80 | 0.81 | -0.03 | 0.03 | 0.01 | 0.93 | 0.94 | 1.01 | -0.04 | 0.05 | -0.05 | 1.023 | 0.469 | 102.23 | 5.1 |
| 22.0 | 0.87 | 0.85 | 0.78 | 0.03 | 0.01 | 0.02 | 0.89 | 0.98 | 0.91 | -0.04 | 0.03 | 0.02 | 1.019 | 0.454 | 101.33 | 4.8 |
| 22.5 | 0.72 | 0.66 | 0.66 | -0.01 | 0.02 | 0.01 | 1.15 | 1.06 | 1.10 | 0.03 | -0.03 | -0.07 | 0.994 | 0.555 | 126.55 | 7.2 |
| 23.0 | 0.73 | 0.68 | 0.79 | -0.05 | -0.01 | 0.01 | 0.85 | 0.87 | 0.80 | -0.03 | 0.01 | -0.01 | 0.960 | 0.436 | 101.73 | 4.8 |
| 23.5 | 0.78 | 0.74 | 0.76 | -0.06 | 0.00 | -0.06 | 1.13 | 0.99 | 1.04 | -0.08 | 0.03 | 0.01 | 1.015 | 0.519 | 123.63 | 6.3 |
| 24.0 | 0.77 | 0.56 | 0.74 | 0.05 | 0.16 | -0.14 | 1.25 | 1.15 | 1.35 | -0.05 | 0.04 | -0.07 | 1.030 | 0.607 | 147.69 | 8.5 |
| 24.5 | 0.26 | 0.54 | 0.41 | -0.03 | -0.10 | 0.12 | 1.21 | 1.12 | 1.29 | 0.00 | -0.01 | 0.11 | 0.914 | 0.660 | 163.93 | 11.0 |
| 25.0 | 0.20 | 0.42 | 0.21 | 0.08 | -0.02 | -0.06 | 0.89 | 1.02 | 1.00 | -0.06 | 0.01 | -0.10 | 0.802 | 0.605 | 153.32 | 11.4 |

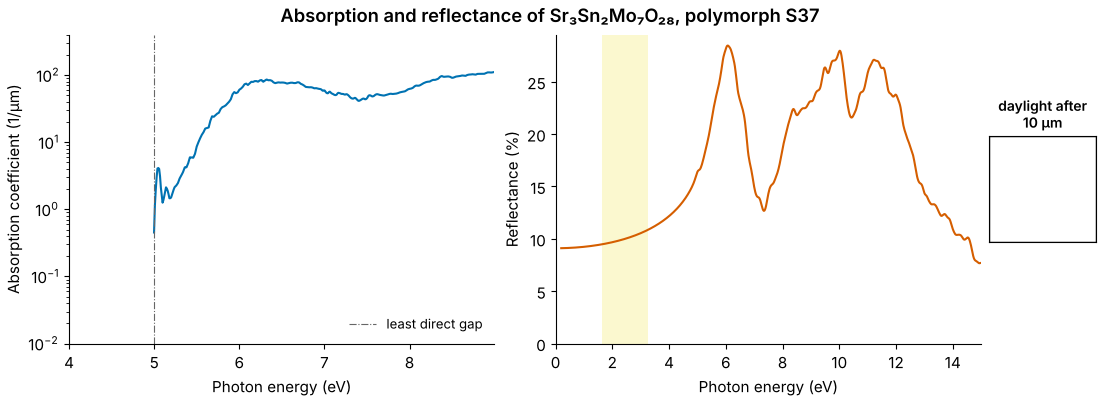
The absorption coefficient of the mean permittivity (left), and the reflectance face on as a mean over polarisations, smoothed by 0.05 eV (middle), moved up by 1.05 eV to HSE06's gap. Yellow marks the visible range. The square is the colour of daylight after 10 µm of the crystal, with no loss to reflection.

Daylight that has passed 10 µm of the crystal has the CIELAB coordinates L* 100, a* 0, b* 0, which is colourless. With no shift it has L* 100, a* 0, b* 0, which is colourless. Daylight and the eye are the CIE's standards, D65 and the observer of 1931.

These are the most prominent peaks of the mean ε₂ between bands below 15 eV, after smoothing by 0.1 eV. The shares are those of the transitions within 0.25 eV of each, by the shells on which they start and end.

| Energy (eV) | ε₂ | Largest shares |
| --- | --- | --- |
| 6.16 | 6.22 | O p → Mo d 60% and O p → O p 27% |
| 9.40 | 4.79 | O p → Mo d 42% and O p → O p 24% |

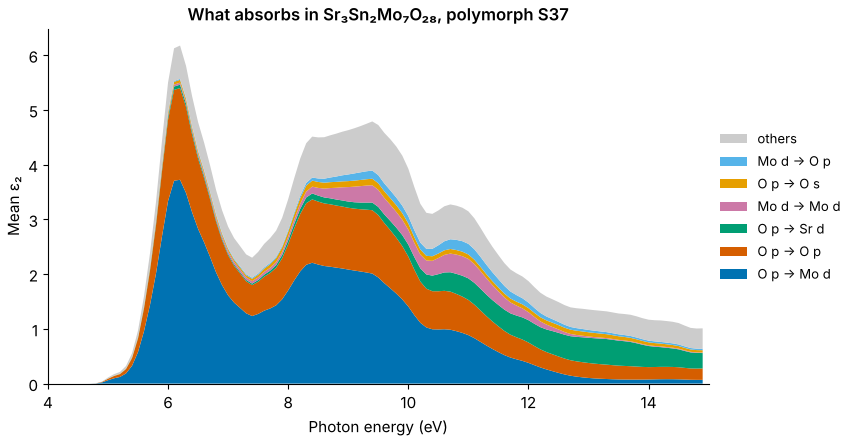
The mean ε₂, moved up by 1.05 eV to HSE06's gap, smoothed by 0.1 eV and split by the shells on which its transitions start and end. The shares are those at the coarser mesh's points, by the states' weights in the atoms' spheres.

#### Energy loss and films

A fast electron loses energy in proportion to −Im(1/ε), which peaks at a plasmon, where ε₁ passes through zero. A peak at which ε₁ stays far from zero comes from transitions between bands, and the main plasmon can lie above the range shown. Local fields, which are left out, move such peaks, and transitions above 30 eV count here only by their static part. The curve is highest near the end of its range, and isn't reliable there, since local fields can damp such a rise strongly and the calculated bands are running out.

A free-standing film of thickness d passes the share |(1 − r²) e^(iδ) / (1 − r² e^(2iδ))|² of the light, with r = (√ε − 1)/(√ε + 1) and δ = 2π √ε d/λ. The table gives it in %, for the mean permittivity.

| Wavelength (nm) | 50 nm | 200 nm | 1000 nm |
| --- | --- | --- | --- |
| 193 | 1.7 | 0.0 | 0.0 |
| 248 | 95.4 | 73.3 | 45.8 |
| 355 | 64.7 | 76.7 | 72.5 |
| 405 | 65.3 | 98.3 | 75.2 |
| 486 | 69.0 | 68.4 | 98.6 |
| 589 | 74.3 | 76.5 | 67.7 |
| 656 | 77.3 | 90.4 | 84.9 |
| 1064 | 88.9 | 77.6 | 69.1 |
| 1550 | 94.2 | 69.2 | 70.8 |
| 2500 | 97.7 | 77.6 | 69.3 |

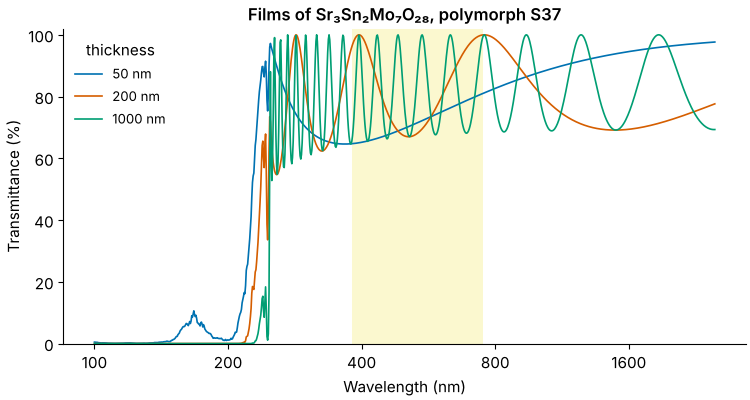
The transmittance of free-standing films of fine grains, with their interference fringes, moved up by 1.05 eV to HSE06's gap. Yellow marks the visible range.

#### Refractive index

Under the gap the principal indices are the roots of the tensor's eigenvalues, and the birefringence is the greatest less the least. The lattice's part, which lowers the index in the infrared, is left out.

| Wavelength (nm) | Least | Middle | Greatest | Mean | Birefringence |
| --- | --- | --- | --- | --- | --- |
| 355 | 1.987 | 1.997 | 2.036 | 2.006 | 0.049 |
| 405 | 1.949 | 1.957 | 1.993 | 1.966 | 0.045 |
| 486 | 1.914 | 1.923 | 1.956 | 1.931 | 0.041 |
| 589 | 1.892 | 1.900 | 1.931 | 1.908 | 0.039 |
| 656 | 1.884 | 1.891 | 1.922 | 1.899 | 0.038 |
| 1064 | 1.862 | 1.869 | 1.899 | 1.877 | 0.036 |
| 1550 | 1.856 | 1.863 | 1.892 | 1.870 | 0.036 |
| 2500 | 1.852 | 1.859 | 1.888 | 1.866 | 0.035 |
| 5000 | 1.851 | 1.858 | 1.886 | 1.865 | 0.035 |

The Abbe number is (n₅₈₉ − 1)/(n₄₈₆ − n₆₅₆) = 0.9078/0.03216 = 28. Infrared phonons and excitons, which are missing, would both lower it.

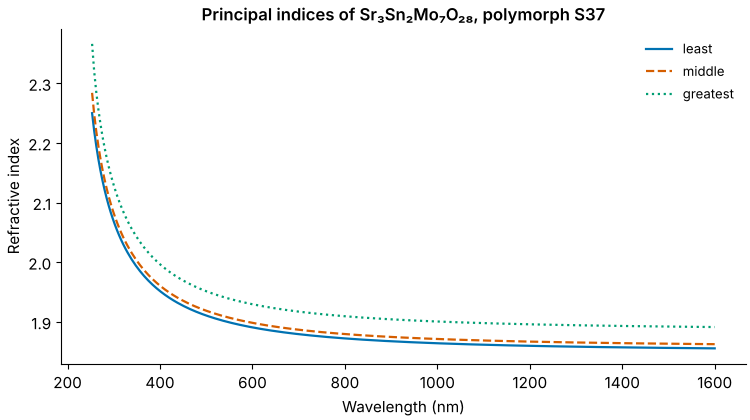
The three principal refractive indices where the crystal doesn't absorb by direct transitions, moved up by 1.05 eV to HSE06's gap. The lattice's part is left out.

Up to 3.75 eV the mean permittivity fits Sellmeier's form n² = 1.8914 + 1.5842 λ²/(λ² − 0.03252), with λ in µm, and misses by 3.3e-04 as a root mean square. From it come the group index, n − λ dn/dλ, and the dispersion of the group velocity, λ³/(2πc²) d²n/dλ². The lattice's part, which turns the dispersion negative in the infrared, is left out.

| Wavelength (nm) | Index | Group index | Dispersion (fs²/mm) |
| --- | --- | --- | --- |
| 355 | 2.007 | 2.377 | 979 |
| 405 | 1.967 | 2.215 | 688 |
| 486 | 1.931 | 2.083 | 465 |
| 589 | 1.908 | 2.003 | 333 |
| 656 | 1.899 | 1.973 | 282 |
| 1064 | 1.877 | 1.903 | 150 |
| 1550 | 1.870 | 1.882 | 99 |
| 2500 | 1.867 | 1.871 | 60 |

#### Excitons

The gap is indirect, so this is the exciton between the two band edges, and not the one that light makes directly. The band structure's run gave the edges' curvatures along x, y and z, as inverse masses in units of the free electron's: 0.136, 0.178, 0.052 for holes and 0.241, 0.210, 0.094 for electrons. Their means are 0.122 and 0.182, so the reduced mass is μ = 1/(0.122 + 0.182) = 3.293. With the electronic permittivity ε = 3.48, the hydrogen model binds an exciton by 13.606 eV × μ/ε² = 3710 meV, at a radius of 0.529 Å × ε/μ = 0.6 Å. That radius is under 8 Å, the least at which the model is trusted here, so the number only says that the exciton is tightly bound.

#### Error bars

Each value was found again from the coarser mesh's spectrum, and with the gap raised by its own error bar. Its error bar is the root of the sum of the two changes' squares. That covers the sampling of the Brillouin zone alone. The last column has each value with r²SCAN+rVV10's own gap, and so shows how much it hangs on the functional. Neither covers excitons, local fields or the lattice's motion.

|  | Finer mesh | Coarser mesh | Gap raised by its error bar | ± | With no shift |
| --- | --- | --- | --- | --- | --- |
| Mean electronic permittivity after the shift | 3.475 | 3.522 | 3.471 | 0.047 | 3.803 |
| Least principal permittivity | 3.423 | 3.468 | 3.419 | 0.046 | 3.740 |
| Greatest principal permittivity | 3.555 | 3.602 | 3.550 | 0.047 | 3.899 |
| Mean index at 589 nm | 1.9078 | 1.9210 | 1.9064 | 0.0133 | 2.0197 |
| Birefringence at 589 nm without local fields | 0.0390 | 0.0392 | 0.0389 | 0.0002 | 0.0476 |
| Abbe number | 28.2 | 28.2 | 28.4 | 0.2 | 18.6 |
| Energy at which absorption first reaches 1 per µm (eV) | 5.006 | 5.004 | 5.023 | 0.017 | 3.963 |
| Absorption 0.5 eV above the least direct gap (1/µm) | 8.49 | 7.28 | 8.57 | 1.22 | 6.77 |
| Absorption 1 eV above the least direct gap (1/µm) | 59.99 | 62.87 | 60.14 | 2.89 | 49.19 |
| Reflectance at 589 nm (%) | 9.75 | 9.94 | 9.73 | 0.20 | 11.40 |

The error bar of HSE06's gaps is the 0.0156 eV between its two meshes, and covers the mesh alone.

#### Limits

The least gap is 0.06 eV under the least direct one, and absorption between the two, which needs a phonon, is left out.

The shift rests on HSE06. Another hybrid can give another gap, which the error bars don't cover.

The exciton's radius is too small for the hydrogen model, so its binding is only a rough size.

Local fields differ between the axes, so they can change the birefringence by far more than its error bar here. A self-consistent response to a field includes them, and this spectrum doesn't.



Further known sources of error: the limited number of empty bands.

## Carrier masses of Sr3Sn2Mo7O28 (S37)

The bands are VASP's, in r²SCAN, with a Hubbard U where the polymorph has one.

The values are those of state S37, which stands for the polymorph.

### The bands

The cell, in Å, is the one relaxed in r²SCAN+rVV10, with 40 atoms. Tensors below are in its Cartesian frame, directions in square brackets are the nearest short multiples of its vectors, within 8°, and k-points are fractions of its reciprocal vectors.

```
    6.8613     0.0327    -0.0231
    1.1748     6.8241     0.0307
    2.6390     0.4598    14.1770
```

The density was found in r²SCAN without spin–orbit coupling, in VASP, with plane waves to 500 eV on a 4×4×2 mesh. rVV10, which serves the forces, is left out.

VASP printed these iterations, with the energy, its change and the residuals:

```
       N       E                     dE             d eps       ncg     rms          rms(c)
DAV:   1    -0.558478088805E+03   -0.55848E+03   -0.77827E+00 14144   0.211E+01    0.137E+01
DAV:   2    -0.557917217679E+03    0.56087E+00   -0.25056E+00 15256   0.143E+01    0.718E+00
DAV:   3    -0.557872517736E+03    0.44700E-01   -0.39766E-01 14528   0.556E+00    0.345E+00
DAV:   4    -0.557856910027E+03    0.15608E-01   -0.70467E-02 15720   0.249E+00    0.497E-01
DAV:   5    -0.557858572226E+03   -0.16622E-02   -0.15226E-02 14432   0.487E-01    0.359E-01
DAV:   6    -0.557858681666E+03   -0.10944E-03   -0.13074E-03 13296   0.243E-01    0.275E-01
DAV:   7    -0.557858626715E+03    0.54951E-04   -0.81515E-05  6272   0.157E-01    0.134E-01
DAV:   8    -0.557858613570E+03    0.13144E-04   -0.21654E-04  7312   0.151E-01    0.390E-02
DAV:   9    -0.557858613525E+03    0.44987E-07   -0.75497E-05  6282   0.136E-01
   1 F= -.55785861E+03 E0= -.55785861E+03  d E =-.171178E-17
```

Transport needs the bands' slopes within a few kT of each edge, which a uniform mesh smooths over where a valley is narrow. So the levels were found on a 6×6×4 mesh. No band bends sharply enough near an edge to need a finer spacing there. The mesh has 76 distinct k-points. 28 valence and 16 conduction bands come within 1.2 eV of the edges, and BoltzTraP2 fitted each by a Fourier series that reaches 105 Å in real space. The density, the levels and the fit took 3479 s on 16 CPUs (AMD EPYC).

These are the levels in eV that VASP returned at those k-points, beginning with the nearest to either edge. V1 is the highest valence level and C1 the lowest conduction level.

| k | V3 | V2 | V1 | C1 | C2 | C3 |
| --- | --- | --- | --- | --- | --- | --- |
| (0.5, 0, 0) | 0.4986 | 0.5806 | 0.6370 | 4.5872 | 4.7543 | 4.9891 |
| (0, 0.5, 0.5) | 0.3829 | 0.4370 | 0.6982 | 4.6865 | 4.8083 | 5.0240 |
| (0, 0.5, 0.25) | 0.3793 | 0.4391 | 0.6957 | 4.6910 | 4.8049 | 5.0207 |
| (0.5, 0, 0.25) | 0.5009 | 0.5813 | 0.6334 | 4.5910 | 4.7374 | 4.9942 |
| (0, 0.5, 0) | 0.3753 | 0.4413 | 0.6934 | 4.6961 | 4.8009 | 5.0182 |
| (0.5, 0, 0.5) | 0.5037 | 0.5821 | 0.6295 | 4.5956 | 4.7210 | 5.0004 |
| (0.167, 0.5, 0.25) | 0.4259 | 0.4631 | 0.6882 | 4.6975 | 4.7793 | 5.0044 |
| (0.167, 0.5, 0.5) | 0.4279 | 0.4657 | 0.6872 | 4.6829 | 4.7956 | 5.0048 |
| (0.333, −0.167, 0) | 0.4980 | 0.5512 | 0.6519 | 4.6001 | 4.7260 | 5.0002 |
| (0.167, 0.5, 0) | 0.4252 | 0.4597 | 0.6845 | 4.6888 | 4.7905 | 4.9954 |
| (0.167, 0.5, −0.25) | 0.4278 | 0.4623 | 0.6836 | 4.6765 | 4.8049 | 4.9955 |
| (0, 0.333, 0.5) | 0.3904 | 0.4421 | 0.6833 | 4.6826 | 4.7649 | 5.0340 |
| (0.333, −0.167, −0.25) | 0.5034 | 0.5557 | 0.6480 | 4.6041 | 4.7140 | 5.0043 |
| (0, 0.333, 0.25) | 0.3934 | 0.4411 | 0.6813 | 4.6892 | 4.7653 | 5.0263 |
| (0.5, 0.167, 0) | 0.4923 | 0.5519 | 0.6588 | 4.6042 | 4.7569 | 4.9876 |
| (0.167, −0.333, 0.25) | 0.4357 | 0.4840 | 0.6810 | 4.6717 | 4.7185 | 5.0024 |
| (0, 0.333, −0.25) | 0.3801 | 0.4476 | 0.6803 | 4.6865 | 4.7624 | 5.0252 |
| (0.167, −0.333, 0.5) | 0.4374 | 0.4850 | 0.6802 | 4.6638 | 4.7247 | 5.0154 |
| (0.333, −0.167, 0.25) | 0.4966 | 0.5552 | 0.6515 | 4.6062 | 4.7100 | 5.0054 |
| (0, 0.333, 0) | 0.3850 | 0.4466 | 0.6781 | 4.6935 | 4.7630 | 5.0185 |
| (0.5, 0.167, −0.25) | 0.4932 | 0.5532 | 0.6547 | 4.6075 | 4.7400 | 4.9946 |
| (0.167, −0.333, 0) | 0.4331 | 0.4830 | 0.6779 | 4.6591 | 4.7391 | 4.9931 |
| (0.167, −0.333, −0.25) | 0.4345 | 0.4842 | 0.6770 | 4.6537 | 4.7426 | 5.0031 |
| (0.333, −0.333, 0.25) | 0.4877 | 0.5118 | 0.6763 | 4.6467 | 4.7136 | 4.9676 |
| (0.333, −0.333, 0) | 0.4895 | 0.5055 | 0.6761 | 4.6279 | 4.7426 | 4.9588 |
| (0.333, 0, 0) | 0.5010 | 0.5550 | 0.6381 | 4.6098 | 4.7473 | 5.0125 |
| (0.333, 0, −0.25) | 0.5057 | 0.5583 | 0.6336 | 4.6113 | 4.7328 | 5.0073 |
| (0.333, −0.167, 0.5) | 0.5021 | 0.5599 | 0.6475 | 4.6114 | 4.6974 | 5.0101 |
| (0.333, −0.333, 0.5) | 0.4910 | 0.5161 | 0.6740 | 4.6480 | 4.7106 | 4.9776 |
| (0.5, 0.167, 0.25) | 0.4941 | 0.5531 | 0.6568 | 4.6117 | 4.7404 | 4.9905 |
| (0.333, −0.333, −0.25) | 0.4929 | 0.5095 | 0.6736 | 4.6286 | 4.7400 | 4.9666 |
| (0.333, 0, 0.25) | 0.4999 | 0.5544 | 0.6397 | 4.6129 | 4.7365 | 5.0194 |
| (0.333, 0.5, 0.25) | 0.4689 | 0.5067 | 0.6725 | 4.6911 | 4.7463 | 4.9790 |
| (0.333, 0.5, 0) | 0.4657 | 0.5054 | 0.6707 | 4.6643 | 4.7776 | 4.9714 |
| (0.333, 0, 0.5) | 0.5047 | 0.5576 | 0.6352 | 4.6149 | 4.7218 | 5.0135 |
| (0.333, 0.5, 0.5) | 0.4756 | 0.5085 | 0.6705 | 4.6781 | 4.7624 | 4.9737 |
| (0.5, 0.167, 0.5) | 0.4950 | 0.5545 | 0.6526 | 4.6161 | 4.7232 | 4.9983 |
| (0.333, 0.5, −0.25) | 0.4726 | 0.5070 | 0.6688 | 4.6574 | 4.7881 | 4.9674 |
| (0.5, 0.333, 0) | 0.4689 | 0.5376 | 0.6687 | 4.6318 | 4.7740 | 4.9595 |
| (0.5, 0.333, 0.25) | 0.4714 | 0.5387 | 0.6681 | 4.6445 | 4.7560 | 4.9673 |
| (0.167, 0.333, 0.25) | 0.4490 | 0.4552 | 0.6675 | 4.7162 | 4.7861 | 5.0008 |
| (0.167, 0.333, 0.5) | 0.4494 | 0.4587 | 0.6665 | 4.6987 | 4.7951 | 5.0013 |
| (0.5, 0.333, −0.25) | 0.4684 | 0.5378 | 0.6665 | 4.6391 | 4.7578 | 4.9619 |
| (0.5, 0.333, 0.5) | 0.4711 | 0.5390 | 0.6657 | 4.6550 | 4.7372 | 4.9698 |
| (0.5, 0.5, 0) | 0.4515 | 0.5455 | 0.6635 | 4.6413 | 4.7946 | 4.9459 |
| (0.167, 0.333, 0) | 0.4407 | 0.4585 | 0.6628 | 4.7133 | 4.7874 | 4.9962 |
| (0.5, 0.5, 0.25) | 0.4526 | 0.5462 | 0.6626 | 4.6550 | 4.7747 | 4.9463 |
| (0.5, 0.5, 0.5) | 0.4551 | 0.5470 | 0.6618 | 4.6746 | 4.7490 | 4.9471 |
| (0.167, 0.333, −0.25) | 0.4423 | 0.4613 | 0.6617 | 4.6969 | 4.7961 | 4.9971 |
| (0.333, 0.333, 0.25) | 0.4689 | 0.5204 | 0.6565 | 4.7044 | 4.7639 | 5.0037 |
| (0, 0.167, 0.5) | 0.4079 | 0.4640 | 0.6560 | 4.6523 | 4.7250 | 5.0299 |
| (0, 0, 0.5) | 0.4120 | 0.4753 | 0.6460 | 4.6296 | 4.7168 | 5.0212 |
| (0.167, −0.167, 0.25) | 0.4589 | 0.5112 | 0.6556 | 4.6324 | 4.7056 | 5.0136 |
| (0.167, −0.167, 0.5) | 0.4606 | 0.5114 | 0.6547 | 4.6325 | 4.6997 | 5.0259 |
| (0, 0.167, 0.25) | 0.4101 | 0.4634 | 0.6546 | 4.6612 | 4.7222 | 5.0325 |
| (0.167, −0.167, −0.25) | 0.4550 | 0.5117 | 0.6516 | 4.6310 | 4.7075 | 5.0274 |
| (0.167, −0.167, 0) | 0.4536 | 0.5112 | 0.6525 | 4.6311 | 4.7134 | 5.0135 |
| (0.333, 0.333, 0) | 0.4665 | 0.5186 | 0.6543 | 4.6862 | 4.7800 | 5.0022 |
| (0.167, 0, 0.5) | 0.4612 | 0.5107 | 0.6429 | 4.6320 | 4.7201 | 5.0210 |
| (0.333, 0.333, 0.5) | 0.4753 | 0.5210 | 0.6534 | 4.6887 | 4.7745 | 5.0098 |
| (0, 0.167, −0.25) | 0.4052 | 0.4690 | 0.6528 | 4.6565 | 4.7250 | 5.0217 |
| (0, 0.167, 0) | 0.4094 | 0.4676 | 0.6513 | 4.6659 | 4.7217 | 5.0201 |
| (0.333, 0.333, −0.25) | 0.4729 | 0.5190 | 0.6513 | 4.6749 | 4.7859 | 5.0080 |
| (0.167, 0, −0.25) | 0.4515 | 0.5127 | 0.6393 | 4.6349 | 4.7215 | 5.0232 |
| (0.167, 0, 0.25) | 0.4586 | 0.5104 | 0.6449 | 4.6353 | 4.7250 | 5.0199 |
| (0, 0, 0.25) | 0.4154 | 0.4773 | 0.6444 | 4.6357 | 4.7153 | 5.0201 |
| (0.333, 0.167, 0.25) | 0.4864 | 0.5293 | 0.6482 | 4.6658 | 4.7590 | 5.0155 |
| (0.167, 0, 0) | 0.4486 | 0.5121 | 0.6414 | 4.6382 | 4.7267 | 5.0240 |
| (0.333, 0.167, 0) | 0.4863 | 0.5294 | 0.6466 | 4.6583 | 4.7714 | 5.0040 |
| (0.167, 0.167, 0.25) | 0.4492 | 0.4902 | 0.6460 | 4.6884 | 4.7493 | 5.0166 |
| (0.167, 0.167, 0.5) | 0.4517 | 0.4916 | 0.6436 | 4.6761 | 4.7511 | 5.0155 |
| (0.333, 0.167, 0.5) | 0.4897 | 0.5317 | 0.6435 | 4.6608 | 4.7505 | 5.0234 |
| (0, 0, 0) | 0.4195 | 0.4779 | 0.6429 | 4.6426 | 4.7133 | 5.0175 |
| (0.333, 0.167, −0.25) | 0.4895 | 0.5315 | 0.6420 | 4.6533 | 4.7622 | 5.0100 |
| (0.167, 0.167, 0) | 0.4414 | 0.4922 | 0.6413 | 4.6903 | 4.7502 | 5.0118 |
| (0.167, 0.167, −0.25) | 0.4436 | 0.4942 | 0.6389 | 4.6779 | 4.7521 | 5.0108 |

BoltzTraP2 returned 0.6982 eV for the valence band's top and 4.5872 eV for the conduction band's bottom. Their difference is a gap of 3.889 eV, against 3.885 eV in the run that relaxed the cell, which had rVV10 and other settings. A semilocal gap is too narrow, and a hybrid functional widens it by mixing in exact exchange. In separate runs in our DFT code, the dielectric-dependent hybrid of r²SCAN made this state's gap 1.923 eV wider than r²SCAN did, so for transport the two sides were moved that much further apart. That matters only for carriers that heat excites across it, and leaves the masses as they are.

A series can swing between its points, so 40 further k-points beside the edges were calculated and kept out of the fit:

| k | V1 calculated | V1 fitted | C1 calculated | C1 fitted |
| --- | --- | --- | --- | --- |
| (0.005, 0.488, −0.011) | 0.6933 | 0.6933 | 4.6959 | 4.6961 |
| (−0.026, 0.491, 0.028) | 0.6931 | 0.6931 | 4.6951 | 4.6952 |
| (−0.016, −0.468, −0.071) | 0.6929 | 0.6929 | 4.6965 | 4.6967 |
| (−0.068, −0.441, 0.057) | 0.6879 | 0.6880 | 4.6973 | 4.6977 |
| (0.005, 0.488, 0.239) | 0.6956 | 0.6955 | 4.6917 | 4.6917 |
| (−0.026, 0.491, 0.278) | 0.6955 | 0.6955 | 4.6883 | 4.6882 |
| (−0.016, −0.468, 0.179) | 0.6936 | 0.6935 | 4.6926 | 4.6927 |
| (−0.068, −0.441, 0.307) | 0.6901 | 0.6901 | 4.6882 | 4.6883 |
| (0.005, 0.488, 0.489) | 0.6980 | 0.6981 | 4.6864 | 4.6866 |
| (−0.026, 0.491, −0.472) | 0.6978 | 0.6979 | 4.6865 | 4.6865 |
| (−0.016, −0.468, 0.429) | 0.6968 | 0.6969 | 4.6868 | 4.6868 |
| (−0.068, −0.441, −0.443) | 0.6930 | 0.6929 | 4.6905 | 4.6906 |
| (0.171, 0.488, 0.239) | 0.6869 | 0.6869 | 4.6994 | 4.6996 |
| (0.14, 0.491, 0.278) | 0.6903 | 0.6902 | 4.6970 | 4.6972 |
| (0.15, −0.468, 0.179) | 0.6897 | 0.6898 | 4.6933 | 4.6929 |
| (0.099, −0.441, 0.307) | 0.6938 | 0.6936 | 4.6887 | 4.6893 |
| (0.171, 0.488, 0.489) | 0.6861 | 0.6861 | 4.6848 | 4.6850 |
| (0.14, 0.491, −0.472) | 0.6891 | 0.6890 | 4.6834 | 4.6831 |
| (0.15, −0.468, 0.429) | 0.6907 | 0.6906 | 4.6845 | 4.6846 |
| (0.099, −0.441, −0.443) | 0.6930 | 0.6929 | 4.6788 | 4.6791 |
| (0.338, −0.178, −0.011) | 0.6542 | 0.6540 | 4.6004 | 4.6005 |
| (0.307, −0.175, 0.028) | 0.6527 | 0.6529 | 4.6047 | 4.6050 |
| (0.317, −0.135, −0.071) | 0.6447 | 0.6456 | 4.6006 | 4.6007 |
| (0.265, −0.108, 0.057) | 0.6439 | 0.6447 | 4.6099 | 4.6096 |
| (0.338, −0.178, −0.261) | 0.6505 | 0.6501 | 4.6049 | 4.6052 |
| (0.307, −0.175, −0.222) | 0.6489 | 0.6493 | 4.6070 | 4.6071 |
| (0.317, −0.135, −0.321) | 0.6410 | 0.6422 | 4.6061 | 4.6061 |
| (0.265, −0.108, −0.193) | 0.6398 | 0.6410 | 4.6110 | 4.6108 |
| (−0.495, −0.012, −0.011) | 0.6372 | 0.6372 | 4.5874 | 4.5874 |
| (0.474, −0.009, 0.028) | 0.6370 | 0.6371 | 4.5877 | 4.5877 |
| (0.484, 0.032, −0.071) | 0.6382 | 0.6378 | 4.5890 | 4.5891 |
| (0.432, 0.059, 0.057) | 0.6429 | 0.6418 | 4.6004 | 4.6006 |
| (−0.495, −0.012, 0.239) | 0.6336 | 0.6337 | 4.5907 | 4.5907 |
| (0.474, −0.009, 0.278) | 0.6332 | 0.6334 | 4.5922 | 4.5922 |
| (0.484, 0.032, 0.179) | 0.6373 | 0.6369 | 4.5916 | 4.5915 |
| (0.432, 0.059, 0.307) | 0.6401 | 0.6391 | 4.6060 | 4.6062 |
| (−0.495, −0.012, 0.489) | 0.6298 | 0.6297 | 4.5958 | 4.5958 |
| (0.474, −0.009, −0.472) | 0.6295 | 0.6298 | 4.5959 | 4.5959 |
| (0.484, 0.032, 0.429) | 0.6322 | 0.6318 | 4.5971 | 4.5971 |
| (0.432, 0.059, −0.443) | 0.6360 | 0.6352 | 4.6066 | 4.6069 |

Over all the bands, weighted by how near each level is to its edge, the root mean square miss is 0.8 meV. The series doesn't overshoot the calculated edges.

### Valleys and band edges

A valley is a minimum of a band's distance from the gap. Minima with a barrier of under 15 meV between them count as one valley, which is placed at a point of symmetry if it holds one, and its depth is that of its lowest point. These lie within 0.3 eV of their edge. Copies are those that symmetry makes, less any that are joined in that way, and more copies or bands hold more carriers at the same energy.

| Carriers | k | Depth (eV) | Copies | Bands |
| --- | --- | --- | --- | --- |
| holes | (0, 0.5, 0.5) | 0.000 | 1 | 1 |
| holes | (0.5, 0, 0.5) | 0.116 | 1 | 1 |
| holes | (0.5, 0, 0.5) | 0.190 | 1 | 1 |
| holes | (0.5, 0, 0.5) | 0.224 | 1 | 1 |
| electrons | (0.5, 0, 0) | 0.000 | 1 | 1 |
| electrons | (0.267, −0.233, 0.417) | 0.104 | 2 | 1 |

The highest valence band is 0.07 eV wide among the calculated points, and the lowest conduction band 0.13 eV.

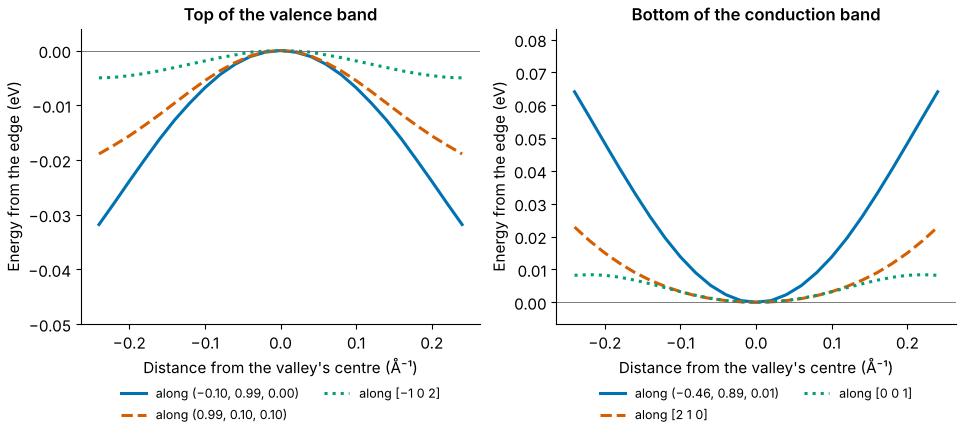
The interpolated bands of Sr3Sn2Mo7O28 (S37) near each edge, in r²SCAN, along the three principal axes of that side's conductivity. Thick lines are the band at the edge, and thin ones any of the next three that come into view. The two panels have their own scales.

The band at the holes' edge, in eV from that edge, through k = (0, 0.5, 0.5):

| Distance (Å⁻¹) | Along (−0.10, 0.99, 0.00) | Along (0.99, 0.10, 0.10) | Along [−1 0 2] |
| --- | --- | --- | --- |
| −0.24 | −0.0318 | −0.0189 | −0.0050 |
| −0.22 | −0.0279 | −0.0173 | −0.0049 |
| −0.20 | −0.0239 | −0.0156 | −0.0046 |
| −0.18 | −0.0200 | −0.0137 | −0.0042 |
| −0.16 | −0.0162 | −0.0117 | −0.0037 |
| −0.14 | −0.0127 | −0.0096 | −0.0031 |
| −0.12 | −0.0096 | −0.0075 | −0.0025 |
| −0.10 | −0.0068 | −0.0055 | −0.0019 |
| −0.08 | −0.0044 | −0.0037 | −0.0013 |
| −0.06 | −0.0025 | −0.0022 | −0.0008 |
| −0.04 | −0.0011 | −0.0010 | −0.0003 |
| −0.02 | −0.0003 | −0.0002 | −0.0001 |
| 0.00 | 0.0000 | 0.0000 | 0.0000 |
| 0.02 | −0.0003 | −0.0002 | −0.0001 |
| 0.04 | −0.0011 | −0.0010 | −0.0003 |
| 0.06 | −0.0025 | −0.0022 | −0.0008 |
| 0.08 | −0.0044 | −0.0037 | −0.0013 |
| 0.10 | −0.0068 | −0.0055 | −0.0019 |
| 0.12 | −0.0096 | −0.0075 | −0.0025 |
| 0.14 | −0.0127 | −0.0096 | −0.0031 |
| 0.16 | −0.0162 | −0.0117 | −0.0037 |
| 0.18 | −0.0200 | −0.0137 | −0.0042 |
| 0.20 | −0.0239 | −0.0156 | −0.0046 |
| 0.22 | −0.0279 | −0.0173 | −0.0049 |
| 0.24 | −0.0318 | −0.0189 | −0.0050 |

Its rise is its mean move away from the gap at ±0.04 Å⁻¹, and a parabola has m/mₑ = 3.81 eV Å² × k² over that rise. These masses are the fitted series' at this one point, and the next section's average over all the warm carriers. A rise that is smaller than the fit's miss of 0.8 meV gives only a rough one.

| Along | Rise (meV) | Mass (mₑ) |
| --- | --- | --- |
| (−0.10, 0.99, 0.00) | 1.10 | 5.5 |
| (0.99, 0.10, 0.10) | 1.00 | 6.1 |
| [−1 0 2] | 0.30 | 20 |

The band at the electrons' edge, in eV from that edge, through k = (0.5, 0, 0):

| Distance (Å⁻¹) | Along (−0.46, 0.89, 0.01) | Along [2 1 0] | Along [0 0 1] |
| --- | --- | --- | --- |
| −0.24 | 0.0641 | 0.0229 | 0.0082 |
| −0.22 | 0.0563 | 0.0187 | 0.0084 |
| −0.20 | 0.0484 | 0.0150 | 0.0082 |
| −0.18 | 0.0406 | 0.0118 | 0.0076 |
| −0.16 | 0.0331 | 0.0090 | 0.0067 |
| −0.14 | 0.0260 | 0.0067 | 0.0056 |
| −0.12 | 0.0195 | 0.0048 | 0.0044 |
| −0.10 | 0.0138 | 0.0032 | 0.0032 |
| −0.08 | 0.0090 | 0.0020 | 0.0021 |
| −0.06 | 0.0051 | 0.0011 | 0.0012 |
| −0.04 | 0.0023 | 0.0005 | 0.0005 |
| −0.02 | 0.0005 | 0.0001 | 0.0001 |
| 0.00 | 0.0000 | 0.0000 | 0.0000 |
| 0.02 | 0.0005 | 0.0001 | 0.0001 |
| 0.04 | 0.0023 | 0.0005 | 0.0005 |
| 0.06 | 0.0051 | 0.0011 | 0.0012 |
| 0.08 | 0.0090 | 0.0020 | 0.0021 |
| 0.10 | 0.0138 | 0.0032 | 0.0032 |
| 0.12 | 0.0195 | 0.0048 | 0.0044 |
| 0.14 | 0.0260 | 0.0067 | 0.0056 |
| 0.16 | 0.0331 | 0.0090 | 0.0067 |
| 0.18 | 0.0406 | 0.0118 | 0.0076 |
| 0.20 | 0.0484 | 0.0150 | 0.0082 |
| 0.22 | 0.0563 | 0.0187 | 0.0084 |
| 0.24 | 0.0641 | 0.0229 | 0.0082 |

Its rises and masses are found in the same way. A rise that is smaller than the fit's miss gives only a rough mass.

| Along | Rise (meV) | Mass (mₑ) |
| --- | --- | --- |
| (−0.46, 0.89, 0.01) | 2.30 | 2.7 |
| [2 1 0] | 0.50 | 12 |
| [0 0 1] | 0.50 | 12 |

### Effective masses

The mass that counts for conduction averages over every valley and band that the carriers occupy. With one time τ between collisions, σ = ne²τ/m, so the calculated σ/τ and n give the tensor 1/m without any knowledge of τ.

For holes at 300 K, BoltzTraP2 returned these densities and conductivities, with σ/τ in 10¹⁶ S/(m s):

| Fermi level into the band (eV) | Holes per cm³ | xx | xy | xz | yy | yz | zz |
| --- | --- | --- | --- | --- | --- | --- | --- |
| −0.290 | 1.12×10¹⁶ | 0.0007 | −0.0001 | 0.0001 | 0.0021 | 0.0000 | 0.0001 |
| −0.270 | 2.44×10¹⁶ | 0.0015 | −0.0003 | 0.0001 | 0.0045 | 0.0000 | 0.0002 |
| −0.250 | 5.28×10¹⁶ | 0.0032 | −0.0007 | 0.0003 | 0.0097 | 0.0001 | 0.0005 |
| −0.230 | 1.14×10¹⁷ | 0.0069 | −0.0014 | 0.0006 | 0.0210 | 0.0001 | 0.0010 |
| −0.210 | 2.48×10¹⁷ | 0.0150 | −0.0031 | 0.0013 | 0.0456 | 0.0003 | 0.0022 |
| −0.190 | 5.38×10¹⁷ | 0.0325 | −0.0068 | 0.0028 | 0.0988 | 0.0005 | 0.0047 |
| −0.170 | 1.17×10¹⁸ | 0.0704 | −0.0147 | 0.0060 | 0.2140 | 0.0012 | 0.0101 |
| −0.150 | 2.52×10¹⁸ | 0.1523 | −0.0318 | 0.0130 | 0.4634 | 0.0026 | 0.0220 |
| −0.130 | 5.46×10¹⁸ | 0.3293 | −0.0686 | 0.0281 | 1.0019 | 0.0056 | 0.0475 |
| −0.110 | 1.18×10¹⁹ | 0.7095 | −0.1477 | 0.0605 | 2.1601 | 0.0120 | 0.1024 |
| −0.090 | 2.54×10¹⁹ | 1.5186 | −0.3149 | 0.1296 | 4.6283 | 0.0256 | 0.2192 |
| −0.070 | 5.44×10¹⁹ | 3.2040 | −0.6592 | 0.2736 | 9.7873 | 0.0541 | 0.4630 |

Between those rows, the 1.0×10¹⁷ holes per cm³ of a net doping of 10¹⁷ have this σ/τ, in the same unit:

```
    0.006040    -0.001261     0.000515
   -0.001261     0.018369     0.000102
    0.000515     0.000102     0.000871
```

Dividing by ne²/mₑ = 0.2818, also in that unit, gives 1/m in 1/mₑ:

```
    0.02143    -0.00447     0.00183
   -0.00447     0.06519     0.00036
    0.00183     0.00036     0.00309
```

Its principal masses are 15 along (−0.10, 0.99, 0.00), over 30 along (0.99, 0.10, 0.10) and over 30 along [−1 0 2]. The conductivity mass of grains side by side is their harmonic mean, 33.4 mₑ, which says only that the band is flat and its carriers are localised. The Fermi level lies 0.233 eV from the edge, inside the gap, where one parabolic band of free electrons would hold 3.00×10¹⁵ per cm³. The density-of-states mass is therefore (1.00×10¹⁷/3.00×10¹⁵)^(2/3) = 10.4 mₑ.

With four different tenths of the k-points left out of the fit, though never the two at the edges, the conductivity mass is 33.62, 33.53, 33.55 and 33.47. Its largest change, 0.18 mₑ, is taken as the error from the sampling.

For electrons at 300 K, BoltzTraP2 returned these densities and conductivities, with σ/τ in 10¹⁶ S/(m s):

| Fermi level into the band (eV) | Electrons per cm³ | xx | xy | xz | yy | yz | zz |
| --- | --- | --- | --- | --- | --- | --- | --- |
| −0.270 | 1.39×10¹⁶ | 0.0047 | −0.0008 | −0.0002 | 0.0058 | 0.0000 | 0.0010 |
| −0.250 | 3.02×10¹⁶ | 0.0102 | −0.0017 | −0.0004 | 0.0127 | −0.0001 | 0.0021 |
| −0.230 | 6.54×10¹⁶ | 0.0222 | −0.0037 | −0.0009 | 0.0274 | −0.0002 | 0.0046 |
| −0.210 | 1.42×10¹⁷ | 0.0481 | −0.0081 | −0.0019 | 0.0594 | −0.0004 | 0.0101 |
| −0.190 | 3.07×10¹⁷ | 0.1042 | −0.0175 | −0.0042 | 0.1288 | −0.0010 | 0.0218 |
| −0.170 | 6.66×10¹⁷ | 0.2258 | −0.0379 | −0.0091 | 0.2792 | −0.0021 | 0.0472 |
| −0.150 | 1.44×10¹⁸ | 0.4891 | −0.0820 | −0.0197 | 0.6046 | −0.0045 | 0.1023 |
| −0.130 | 3.12×10¹⁸ | 1.0580 | −0.1768 | −0.0428 | 1.3081 | −0.0098 | 0.2215 |
| −0.110 | 6.75×10¹⁸ | 2.2838 | −0.3794 | −0.0925 | 2.8243 | −0.0214 | 0.4784 |
| −0.090 | 1.45×10¹⁹ | 4.9057 | −0.8044 | −0.1996 | 6.0698 | −0.0466 | 1.0295 |
| −0.070 | 3.11×10¹⁹ | 10.4305 | −1.6624 | −0.4286 | 12.9195 | −0.1020 | 2.1971 |
| −0.050 | 6.55×10¹⁹ | 21.7182 | −3.2535 | −0.9104 | 26.9586 | −0.2249 | 4.6119 |

Between those rows, the 1.0×10¹⁷ electrons per cm³ of a net doping of 10¹⁷ have this σ/τ, in the same unit:

```
    0.033930    -0.005700    -0.001369
   -0.005700     0.041941    -0.000314
   -0.001369    -0.000314     0.007098
```

Dividing by ne²/mₑ = 0.2818, also in that unit, gives 1/m in 1/mₑ:

```
    0.12041    -0.02023    -0.00486
   -0.02023     0.14884    -0.00111
   -0.00486    -0.00111     0.02519
```

Its principal masses are 6.3 along (−0.46, 0.89, 0.01), 9.1 along [2 1 0] and over 30 along [0 0 1]. The conductivity mass of grains side by side is their harmonic mean, 10.2 mₑ. The Fermi level lies 0.219 eV from the edge, inside the gap, where one parabolic band of free electrons would hold 5.25×10¹⁵ per cm³. The density-of-states mass is therefore (1.00×10¹⁷/5.25×10¹⁵)^(2/3) = 7.13 mₑ.

With four different tenths of the k-points left out of the fit, though never the two at the edges, the conductivity mass is 10.23, 10.17, 10.22 and 10.23. Its largest change, 0.045 mₑ, is taken as the error from the sampling. BoltzTraP2's four fits and sums, for both carriers, took 35 s on 4 CPUs (AMD EPYC).

Hotter carriers reach further from the edge, where a band is no longer a parabola and other valleys begin:

| Carriers | T (K) | Lightest | Middle | Heaviest | Conductivity mass | Density-of-states mass |
| --- | --- | --- | --- | --- | --- | --- |
| holes | 300 | 15.2 | over 30 | over 30 | over 30 | 10.4 |
| holes | 600 | 29.2 | over 30 | over 30 | over 30 | 8.15 |
| holes | 900 | over 30 | over 30 | over 30 | over 30 | 7.09 |
| electrons | 300 | 6.28 | 9.08 | over 30 | 10.2 | 7.13 |
| electrons | 600 | 11.4 | 14.7 | over 30 | 17.1 | 6.44 |
| electrons | 900 | 15.9 | 23.3 | over 30 | 24.7 | 5.81 |

### The undoped crystal

A band holds carriers as N = 2(m kT/2πħ²)^(3/2) levels at its edge would, with m the density-of-states mass above. Heat then excites nᵢ = √(N_c N_v) exp(−E_g/2kT) of each kind. The gap is 3.889 + 1.923 = 5.812 eV, with the correction from the dielectric-dependent hybrid of r²SCAN, and is kept at its value for atoms at rest. Hybrids differ in how much exact exchange they mix in, and so in the gap. In the calculation of this polymorph's optics, HSE06 widens it by 4.937 − 3.887 = 1.050 eV. That would multiply nᵢ at 300 K by exp((1.923 − 1.050) eV/2kT), which is about 2.2×10⁷, and shows how uncertain nᵢ is.

| T (K) | N_c (per cm³) | N_v (per cm³) | E_g/2kT | nᵢ (per cm³) | Fermi level above the valence top (eV) |
| --- | --- | --- | --- | --- | --- |
| 300 | 4.78×10²⁰ | 8.37×10²⁰ | 112.41 | 9.59×10⁻²⁹ | 2.913 |
| 600 | 1.16×10²¹ | 1.65×10²¹ | 56.21 | 5.39×10⁻⁴ | 2.915 |
| 900 | 1.83×10²¹ | 2.46×10²¹ | 37.47 | 1.13×10⁵ | 2.918 |

### Limits

A mass's error bar is its largest change when a tenth of the k-points is left out of the fit. That covers the sampling alone, and not the functional or the model. Spin–orbit coupling is left out of S37, though heavy elements make up much of a band edge in the run that relaxed the cell, so that side's mass is uncertain. No Boltzmann mobility is given for holes. The holes' conductivity mass is over 3 electron masses, so they would go only about an atomic spacing between collisions, and band transport doesn't describe them. No Boltzmann mobility is given for electrons. The electrons' conductivity mass is over 3 electron masses, so they would go only about an atomic spacing between collisions, and band transport doesn't describe them. Whether the crystal can be doped is a question for its defects.
